# Simulated properties of Sn4B6Pb5O18, polymorph S98

The nominal charges in Sn4B6Pb5O18 are Sn +2, B +3, Pb +2 and O -2. A structure search gave the polymorphs and their orderings their names. “The learned potential” is the interatomic potential of that search. Our DFT code, like VASP, is a plane-wave DFT code. These logs supplement a report on the compound, whose other calculations supply the inputs that aren't derived here.

S98, an ordered state, as relaxed in r²SCAN+rVV10 with no U, in fractional coordinates:
P1; a 5.015, b 8.417, c 13.393, α 78.1, β 79.6, γ 74.1
Sn 0.634 0.653 0.273
Sn 0.527 0.348 0.743
Sn 0.925 0.661 0.593
Sn 0.829 0.657 0.844
B 0.733 0.178 0.546
B 0.410 0.811 0.469
B 0.032 0.198 0.875
B 0.201 0.784 0.947
B 0.365 0.233 0.209
B 0.108 0.770 0.142
Pb 0.550 0.028 0.010
Pb 0.841 0.380 0.078
Pb 0.916 0.011 0.331
Pb 0.220 0.344 0.430
Pb 0.236 0.980 0.687
O 0.541 0.203 0.633
O 0.555 0.826 0.371
O 0.900 0.197 0.794
O 0.312 0.200 0.859
O 0.822 0.806 0.153
O 0.242 0.745 0.225
O 0.899 0.181 0.975
O 0.931 0.810 0.929
O 0.643 0.224 0.209
O 0.272 0.252 0.115
O 0.133 0.809 0.480
O 0.534 0.802 0.554
O 0.190 0.221 0.300
O 0.270 0.763 0.046
O 0.012 0.165 0.546
O 0.637 0.171 0.457
O 0.410 0.782 0.867
O 0.884 0.806 0.705
Sn has 3 O at 2.05–2.11 Å; B has 3 O at 1.35–1.40 Å; Pb has 3 to 6 O at 2.22–2.77 Å (uncounted ones from 2.86).
By those neighbours, the Sn polyhedra share corners with one another and form isolated groups; the B polyhedra share corners with one another and form isolated groups; the Pb polyhedra share corners with one another and form chains. All the bonds between cations and anions together form sheets.

A calculation below may use another cell or other axes, or relax the structure again.

## Charges and bonding of Sn4B6Pb5O18 in polymorph S98

It is one ordered structure, in space group P1.

Bader's analysis divides space at the surfaces across which the electron density has no gradient, so that each nucleus has a basin. The basins were found in the density of all electrons, rebuilt from the projector-augmented waves, with the weights of Yu and Trinkle in critic2. The smooth valence density was then added up in them, since a grid can't resolve the cusps at the nuclei.

The cell has 33 atoms, and these vectors in Å, which fix the axes x, y and z and all fractional coordinates: a₁ = (5.0147, 0.0114, -0.0076); a₂ = (2.2848, 8.1005, 0.0203); a₃ = (2.4259, 2.1457, 12.9960). The density is that of r²SCAN+rVV10 in VASP at 600 eV, on a 4×2×2 mesh of k-points, and is tabulated on a grid of 72×128×192 points.

```
       N       E                     dE             d eps       ncg     rms          rms(c)
DAV:   1    -0.586177272287E+03   -0.58618E+03   -0.70289E+00  7032   0.314E+01    0.236E+00
DAV:   2    -0.586224714941E+03   -0.47443E-01   -0.75630E-01  7696   0.823E+00    0.129E+00
DAV:   3    -0.586241209188E+03   -0.16494E-01   -0.15733E-01  7728   0.485E+00    0.449E-01
DAV:   4    -0.586245738961E+03   -0.45298E-02   -0.31594E-02  7712   0.171E+00    0.352E-01
DAV:   5    -0.586246350440E+03   -0.61148E-03   -0.64005E-03  7728   0.750E-01    0.219E-01
DAV:   6    -0.586246098962E+03    0.25148E-03   -0.34619E-03  7488   0.704E-01    0.488E-02
DAV:   7    -0.586246116384E+03   -0.17422E-04   -0.73027E-04  7464   0.295E-01    0.216E-02
DAV:   8    -0.586246045780E+03    0.70604E-04   -0.18814E-04  4840   0.132E-01    0.123E-02
DAV:   9    -0.586246027617E+03    0.18163E-04   -0.65542E-05  4528   0.856E-02    0.401E-03
DAV:  10    -0.586246007536E+03    0.20081E-04   -0.17054E-05  3480   0.666E-02    0.157E-03
DAV:  11    -0.586246007674E+03   -0.13737E-06   -0.62807E-06  3128   0.489E-02
   1 F= -.58624601E+03 E0= -.58624601E+03  d E =-.356706E-51
```

This is critic2's table, with the atoms in order of atomic number. Volumes are in bohr³, each of 0.14818 Å³. The last column has the valence electrons in each basin, and the columns cp, ncp and mult, which label the sites, aren't used. Nor are Pop and Lap, the sums of the whole density and its Laplacian, which the cusps spoil.

```
* Integrated atomic properties
# Integrable properties 1 to 4
# Id   cp   ncp   Name  Z   mult     Volume            Pop             Lap          electrons
  1    1    1      B    5   --   1.23550282E+01  2.62401680E+00 -2.74254417E-01  6.28225685E-01
  2    2    2      B    5   --   1.24039391E+01  2.61520810E+00 -2.49176148E-02  6.23512858E-01
  3    3    3      B    5   --   1.15804324E+01  2.62205959E+00 -5.91549548E-02  6.30148763E-01
  4    4    4      B    5   --   1.19876046E+01  2.60379722E+00 -1.68488028E-02  6.15941474E-01
  5    5    5      B    5   --   1.26510045E+01  2.62986242E+00 -6.43600483E-02  6.31535352E-01
  6    6    6      B    5   --   1.23004865E+01  2.60617411E+00  8.22068843E-02  6.16586519E-01
  7    7    7      O    8   --   1.10528053E+02  9.49897485E+00 -2.17344795E-01  7.49852048E+00
  8    8    8      O    8   --   1.08292758E+02  9.52284706E+00  1.83647116E-01  7.49846081E+00
  9    9    9      O    8   --   1.07358279E+02  9.50005101E+00 -9.90978498E-01  7.50823396E+00
  10   10   10     O    8   --   1.07930995E+02  9.47404443E+00 -6.26136224E-02  7.49707487E+00
  11   11   11     O    8   --   1.09245914E+02  9.48234651E+00 -1.01133132E+00  7.49682831E+00
  12   12   12     O    8   --   1.17634203E+02  9.48076119E+00  1.55993020E-01  7.51966282E+00
  13   13   13     O    8   --   1.06624780E+02  9.49274757E+00 -2.78990140E-01  7.47358570E+00
  14   14   14     O    8   --   1.04220374E+02  9.49926473E+00  5.46050741E-01  7.50506138E+00
  15   15   15     O    8   --   1.07427334E+02  9.47085190E+00  3.72691580E-01  7.46853142E+00
  16   16   16     O    8   --   1.19168230E+02  9.48096613E+00  1.86345038E-01  7.47734281E+00
  17   17   17     O    8   --   1.05236381E+02  9.45988073E+00  1.34223320E+00  7.49497194E+00
  18   18   18     O    8   --   1.08644472E+02  9.45755954E+00 -2.25224828E-02  7.50242267E+00
  19   19   19     O    8   --   1.08348454E+02  9.44529837E+00  3.38597871E-02  7.47973633E+00
  20   20   20     O    8   --   1.12702591E+02  9.61666200E+00 -4.18271456E-02  7.63982016E+00
  21   21   21     O    8   --   1.04892112E+02  9.52502821E+00 -1.08862530E-01  7.46798707E+00
  22   22   22     O    8   --   1.04772808E+02  9.49512454E+00 -3.87444418E-02  7.45259046E+00
  23   23   23     O    8   --   1.11506005E+02  9.47170185E+00  2.14792430E-01  7.51045089E+00
  24   24   24     O    8   --   1.08461220E+02  9.27474712E+00  3.91128714E-01  7.28711504E+00
  25   25   25     Sn   50  --   1.77761720E+02  4.65373078E+01 -5.48421217E-01  1.26129514E+01
  26   26   26     Sn   50  --   1.82555969E+02  4.70874604E+01  1.28612749E-01  1.26341708E+01
  27   27   27     Sn   50  --   1.76647776E+02  4.70315043E+01  4.38973080E-01  1.26644301E+01
  28   28   28     Sn   50  --   1.68723300E+02  4.94767145E+01  7.06829232E-01  1.26541805E+01
  29   29   29     Pb   82  --   1.49277392E+02  7.50760409E+01 -6.81622701E-02  1.45092731E+01
  30   30   30     Pb   82  --   1.87388961E+02  7.59313176E+01  6.38162176E-01  1.46908731E+01
  31   31   31     Pb   82  --   1.46062744E+02  7.60168953E+01 -3.32465448E-01  1.45043087E+01
  32   32   32     Pb   82  --   1.87716085E+02  7.79836942E+01 -7.82484873E-01  1.47032981E+01
  33   33   33     Pb   82  --   1.47158210E+02  7.91984806E+01 -4.77241123E-01  1.45021656E+01
------------------------------------------------------------------------------------------------
  Sum                            3.55956562E+03  7.60689391E+02 -1.19764754E-11  2.61999999E+02
```

critic2 took 6.6 s, reading the grids included, with 16 threads (AMD EPYC).

The basins hold 262.000 of the cell's 262 valence electrons, and fill 527.47 of its 527.47 Å³. An atom's charge is the valence count that the calculation gives it, less the electrons N in its basin. Its radius is that of a sphere of the basin's volume.

| Site | Atoms | Fractional position | Valence | N | Charge (e) | Volume (Å³) | Radius (Å) |
| --- | --- | --- | --- | --- | --- | --- | --- |
| Sn1 | 1 | 0.634 0.653 0.273 | 14 | 12.613 | +1.387 | 26.34 | 1.85 |
| Sn2 | 1 | 0.527 0.348 0.743 | 14 | 12.634 | +1.366 | 27.05 | 1.86 |
| Sn3 | 1 | 0.925 0.661 0.593 | 14 | 12.664 | +1.336 | 26.18 | 1.84 |
| Sn4 | 1 | 0.829 0.657 0.844 | 14 | 12.654 | +1.346 | 25.00 | 1.81 |
| B1 | 1 | 0.733 0.178 0.546 | 3 | 0.628 | +2.372 | 1.83 | 0.76 |
| B2 | 1 | 0.410 0.811 0.469 | 3 | 0.624 | +2.377 | 1.84 | 0.76 |
| B3 | 1 | 0.032 0.198 0.875 | 3 | 0.630 | +2.370 | 1.72 | 0.74 |
| B4 | 1 | 0.201 0.784 0.947 | 3 | 0.616 | +2.384 | 1.78 | 0.75 |
| B5 | 1 | 0.365 0.233 0.209 | 3 | 0.631 | +2.369 | 1.87 | 0.76 |
| B6 | 1 | 0.108 0.770 0.142 | 3 | 0.617 | +2.383 | 1.82 | 0.76 |
| Pb1 | 1 | 0.550 0.028 0.010 | 16 | 14.509 | +1.491 | 22.12 | 1.74 |
| Pb2 | 1 | 0.841 0.380 0.078 | 16 | 14.691 | +1.309 | 27.77 | 1.88 |
| Pb3 | 1 | 0.916 0.011 0.331 | 16 | 14.504 | +1.496 | 21.64 | 1.73 |
| Pb4 | 1 | 0.220 0.344 0.430 | 16 | 14.703 | +1.297 | 27.82 | 1.88 |
| Pb5 | 1 | 0.236 0.980 0.687 | 16 | 14.502 | +1.498 | 21.81 | 1.73 |
| O1 | 1 | 0.541 0.203 0.633 | 6 | 7.498 | -1.498 | 16.38 | 1.58 |
| O2 | 1 | 0.555 0.826 0.371 | 6 | 7.498 | -1.498 | 16.05 | 1.56 |
| O3 | 1 | 0.900 0.197 0.794 | 6 | 7.508 | -1.508 | 15.91 | 1.56 |
| O4 | 1 | 0.312 0.200 0.859 | 6 | 7.497 | -1.497 | 15.99 | 1.56 |
| O5 | 1 | 0.822 0.806 0.153 | 6 | 7.497 | -1.497 | 16.19 | 1.57 |
| O6 | 1 | 0.242 0.745 0.225 | 6 | 7.520 | -1.520 | 17.43 | 1.61 |
| O7 | 1 | 0.899 0.181 0.975 | 6 | 7.474 | -1.474 | 15.80 | 1.56 |
| O8 | 1 | 0.931 0.810 0.929 | 6 | 7.505 | -1.505 | 15.44 | 1.54 |
| O9 | 1 | 0.643 0.224 0.209 | 6 | 7.468 | -1.468 | 15.92 | 1.56 |
| O10 | 1 | 0.272 0.252 0.115 | 6 | 7.477 | -1.477 | 17.66 | 1.62 |
| O11 | 1 | 0.133 0.809 0.480 | 6 | 7.495 | -1.495 | 15.59 | 1.55 |
| O12 | 1 | 0.534 0.802 0.554 | 6 | 7.502 | -1.502 | 16.10 | 1.57 |
| O13 | 1 | 0.190 0.221 0.300 | 6 | 7.480 | -1.480 | 16.06 | 1.56 |
| O14 | 1 | 0.270 0.763 0.046 | 6 | 7.640 | -1.640 | 16.70 | 1.59 |
| O15 | 1 | 0.012 0.165 0.546 | 6 | 7.468 | -1.468 | 15.54 | 1.55 |
| O16 | 1 | 0.637 0.171 0.457 | 6 | 7.453 | -1.453 | 15.53 | 1.55 |
| O17 | 1 | 0.410 0.782 0.867 | 6 | 7.511 | -1.511 | 16.52 | 1.58 |
| O18 | 1 | 0.884 0.806 0.705 | 6 | 7.287 | -1.287 | 16.07 | 1.57 |

For an error bar the charges were found again in r²SCAN with lighter settings: 500 eV, a 3×2×1 mesh, a grid of 60×100×160 points and no rVV10.

```
* Integrated atomic properties
# Integrable properties 1 to 4
# Id   cp   ncp   Name  Z   mult     Volume            Pop             Lap          electrons
  1    1    1      B    5   --   1.30861056E+01  2.64765543E+00  2.78548850E-01  6.50519739E-01
  2    2    2      B    5   --   1.31677188E+01  2.64406755E+00 -2.65518065E-01  6.46429647E-01
  3    3    3      B    5   --   1.21742389E+01  2.67590816E+00  2.31687479E-01  6.52184191E-01
  4    4    4      B    5   --   1.27335295E+01  2.62198967E+00  2.76694076E-02  6.38818752E-01
  5    5    5      B    5   --   1.34000646E+01  2.63979124E+00  2.32641907E-01  6.54179932E-01
  6    6    6      B    5   --   1.30720080E+01  2.62870406E+00 -3.24294350E-02  6.39438659E-01
  7    7    7      O    8   --   1.10429845E+02  9.41920925E+00  2.93597323E+00  7.49207925E+00
  8    8    8      O    8   --   1.08166609E+02  9.41407150E+00 -1.34659986E+01  7.49206233E+00
  9    9    9      O    8   --   1.07267084E+02  9.57719960E+00  1.17006995E+00  7.50190100E+00
  10   10   10     O    8   --   1.07896853E+02  9.46806053E+00 -4.82482120E-01  7.49141265E+00
  11   11   11     O    8   --   1.09133786E+02  9.39852642E+00 -3.88594694E+00  7.48964531E+00
  12   12   12     O    8   --   1.17629436E+02  9.45510953E+00 -2.66158816E+00  7.51300245E+00
  13   13   13     O    8   --   1.06423220E+02  9.84332250E+00  1.95880176E+00  7.46687961E+00
  14   14   14     O    8   --   1.03970955E+02  9.53780499E+00  3.53725438E-01  7.49757217E+00
  15   15   15     O    8   --   1.07254723E+02  9.36517332E+00  1.00913875E+00  7.46254973E+00
  16   16   16     O    8   --   1.19424812E+02  9.40154899E+00  1.46003975E-01  7.47222816E+00
  17   17   17     O    8   --   1.05053639E+02  9.77672813E+00  1.96245655E+00  7.48786725E+00
  18   18   18     O    8   --   1.08571074E+02  9.53313951E+00 -3.28891545E-01  7.49620638E+00
  19   19   19     O    8   --   1.08084733E+02  9.48811375E+00 -1.21832094E+01  7.47236678E+00
  20   20   20     O    8   --   1.12254926E+02  9.56678071E+00  1.62760674E-01  7.62781709E+00
  21   21   21     O    8   --   1.04698765E+02  9.38571019E+00 -7.66473216E-01  7.46130103E+00
  22   22   22     O    8   --   1.04678315E+02  9.50483620E+00 -1.04406332E+00  7.44662861E+00
  23   23   23     O    8   --   1.11411045E+02  9.47329684E+00 -4.93621366E-01  7.50297538E+00
  24   24   24     O    8   --   1.08432288E+02  9.26091803E+00  8.10989723E-01  7.28819188E+00
  25   25   25     Sn   50  --   1.77505254E+02  4.77743184E+01 -9.66036541E-01  1.26114718E+01
  26   26   26     Sn   50  --   1.82294913E+02  4.72126338E+01 -1.86105234E+00  1.26321853E+01
  27   27   27     Sn   50  --   1.76446315E+02  4.73876219E+01 -9.25325261E-01  1.26638436E+01
  28   28   28     Sn   50  --   1.68459358E+02  4.72385537E+01 -6.33590552E-01  1.26537097E+01
  29   29   29     Pb   82  --   1.49079666E+02  7.49920263E+01 -3.79565679E-01  1.45061168E+01
  30   30   30     Pb   82  --   1.87084323E+02  7.34900971E+01 -3.09328953E+00  1.46884628E+01
  31   31   31     Pb   82  --   1.45788150E+02  1.80575537E+02  3.35263050E+01  1.45010890E+01
  32   32   32     Pb   82  --   1.87436012E+02  7.45598418E+01 -1.56466120E-01  1.46998965E+01
  33   33   33     Pb   82  --   1.47055853E+02  1.07600840E+02 -1.18122451E+00  1.44989691E+01
------------------------------------------------------------------------------------------------
  Sum                            3.55956562E+03  8.87559135E+02  3.21687121E-11  2.62000003E+02
```

critic2 took 5.1 s, reading the grids included, with 16 threads (AMD EPYC).

Then they were found with those settings in the hybrid HSE06.

```
       N       E                     dE             d eps       ncg     rms          rms(c)
DAV:   1    -0.271005219622E+03   -0.27101E+03   -0.14534E+01  2040   0.429E+01    0.299E+00
DAV:   2    -0.271083053045E+03   -0.77833E-01   -0.20991E+00  2368   0.153E+01    0.247E+00
DAV:   3    -0.270970978805E+03    0.11207E+00   -0.22010E-01  2128   0.581E+00    0.163E+00
DAV:   4    -0.270929436510E+03    0.41542E-01   -0.93419E-02  1968   0.372E+00    0.107E+00
DAV:   5    -0.270915686905E+03    0.13750E-01   -0.43241E-02  1864   0.197E+00    0.713E-01
DAV:   6    -0.270910524852E+03    0.51621E-02   -0.14828E-02  1464   0.124E+00    0.484E-01
DAV:   7    -0.270908561520E+03    0.19633E-02   -0.61603E-03  1292   0.797E-01    0.336E-01
DAV:   8    -0.270907777987E+03    0.78353E-03   -0.22445E-03   988   0.575E-01    0.240E-01
DAV:   9    -0.270907425710E+03    0.35228E-03   -0.99641E-04   792   0.490E-01    0.175E-01
DAV:  10    -0.270907278052E+03    0.14766E-03   -0.73712E-04   748   0.482E-01    0.130E-01
DAV:  11    -0.270907237133E+03    0.40919E-04   -0.72962E-04   736   0.468E-01    0.949E-02
DAV:  12    -0.270907250077E+03   -0.12943E-04   -0.65146E-04   700   0.461E-01    0.705E-02
DAV:  13    -0.270907287150E+03   -0.37074E-04   -0.60001E-04   688   0.432E-01    0.518E-02
DAV:  14    -0.270907332148E+03   -0.44998E-04   -0.52945E-04   688   0.418E-01
   1 F= -.27090733E+03 E0= -.27090733E+03  d E =-.130237E-10
```

```
* Integrated atomic properties
# Integrable properties 1 to 4
# Id   cp   ncp   Name  Z   mult     Volume            Pop             Lap          electrons
  1    1    1      B    5   --   1.33214852E+01  2.66327165E+00  2.88732801E-01  6.65984591E-01
  2    2    2      B    5   --   1.34110423E+01  2.65978558E+00 -2.62997544E-01  6.62008613E-01
  3    3    3      B    5   --   1.23994440E+01  2.69154192E+00  2.23349459E-01  6.67659853E-01
  4    4    4      B    5   --   1.29796227E+01  2.63755461E+00  1.54456936E-02  6.54241225E-01
  5    5    5      B    5   --   1.36411708E+01  2.65532620E+00  2.32573311E-01  6.69556622E-01
  6    6    6      B    5   --   1.33390750E+01  2.64456925E+00 -4.36788415E-02  6.55166162E-01
  7    7    7      O    8   --   1.10803233E+02  9.42569784E+00  2.19986164E+00  7.49839839E+00
  8    8    8      O    8   --   1.08595744E+02  9.42057151E+00 -9.90928808E+00  7.49842554E+00
  9    9    9      O    8   --   1.07577270E+02  9.58334813E+00  1.22321564E+00  7.50788631E+00
  10   10   10     O    8   --   1.08384446E+02  9.47592548E+00 -3.80029049E-01  7.49913782E+00
  11   11   11     O    8   --   1.09565262E+02  9.40442652E+00 -3.95833270E+00  7.49548467E+00
  12   12   12     O    8   --   1.18065181E+02  9.46084507E+00 -2.36738593E+00  7.51874176E+00
  13   13   13     O    8   --   1.07211513E+02  9.85491894E+00  1.92187761E+00  7.47849642E+00
  14   14   14     O    8   --   1.04257150E+02  9.54251409E+00  4.32368337E-01  7.50220127E+00
  15   15   15     O    8   --   1.07996981E+02  9.37710344E+00  9.86741211E-01  7.47421365E+00
  16   16   16     O    8   --   1.20601753E+02  9.41471783E+00  8.19201909E-02  7.48533260E+00
  17   17   17     O    8   --   1.05361890E+02  9.78237857E+00  1.82977611E+00  7.49347005E+00
  18   18   18     O    8   --   1.08903787E+02  9.53900287E+00 -5.14411491E-01  7.50195019E+00
  19   19   19     O    8   --   1.08742232E+02  9.49868231E+00 -1.40938765E+01  7.48270787E+00
  20   20   20     O    8   --   1.12426344E+02  9.56293130E+00  8.17579857E-02  7.62400922E+00
  21   21   21     O    8   --   1.05319975E+02  9.39556858E+00 -7.10145975E-01  7.47089982E+00
  22   22   22     O    8   --   1.05362494E+02  9.51569593E+00 -1.38160035E+00  7.45730359E+00
  23   23   23     O    8   --   1.11749085E+02  9.47876628E+00 -4.17427547E-01  7.50840123E+00
  24   24   24     O    8   --   1.09351328E+02  9.28054706E+00 -1.17054594E+00  7.30767579E+00
  25   25   25     Sn   50  --   1.77496971E+02  4.77602307E+01 -8.26348482E-01  1.25977972E+01
  26   26   26     Sn   50  --   1.82062929E+02  4.71981613E+01 -1.77308821E+00  1.26183591E+01
  27   27   27     Sn   50  --   1.76430412E+02  4.73758676E+01 -8.88478241E-01  1.26525716E+01
  28   28   28     Sn   50  --   1.68379841E+02  4.72261374E+01 -6.03551574E-01  1.26415004E+01
  29   29   29     Pb   82  --   1.46736618E+02  7.49520785E+01 -4.26146274E-01  1.44661907E+01
  30   30   30     Pb   82  --   1.85065325E+02  7.34554332E+01 -2.85875169E+00  1.46540289E+01
  31   31   31     Pb   82  --   1.43553307E+02  1.80535807E+02  3.13371131E+01  1.44633088E+01
  32   32   32     Pb   82  --   1.85773284E+02  7.45277839E+01  2.65819692E-01  1.46680571E+01
  33   33   33     Pb   82  --   1.44699422E+02  1.07558930E+02  1.46553159E+00  1.44588355E+01
------------------------------------------------------------------------------------------------
  Sum                            3.55956562E+03  8.87556121E+02  4.56341631E-11  2.62000003E+02
```

The error bar is the root of the sum of the squares of the two changes in each element's mean. It covers the settings and the choice between these two functionals, and not the choice of how to divide space.

| Element | First run (e) | Lighter settings (e) | HSE06 (e) | ± |
| --- | --- | --- | --- | --- |
| Sn | +1.359 | +1.360 | +1.372 | 0.013 |
| B | +2.376 | +2.353 | +2.338 | 0.027 |
| Pb | +1.418 | +1.421 | +1.458 | 0.037 |
| O | -1.488 | -1.481 | -1.489 | 0.010 |

Hirshfeld's rule divides space otherwise. It shares the density at each point among the atoms in proportion to their free, neutral densities, and usually gives smaller charges. Here it was applied to the smooth valence density of the first run.

```
* Integrated atomic properties
# Integrable properties 1 to 4
# Id   cp   ncp   Name  Z   mult     Volume            Pop             Lap          electrons
  1    1    1      B    5   --   7.93932263E+01  4.79096519E+00  4.05301954E+00  2.81458593E+00
  2    2    2      B    5   --   8.04602266E+01  4.77804438E+00  4.01991871E+00  2.80628743E+00
  3    3    3      B    5   --   7.58804005E+01  4.79611624E+00  4.01094371E+00  2.82349461E+00
  4    4    4      B    5   --   8.04991235E+01  4.75572312E+00  4.02131682E+00  2.78828375E+00
  5    5    5      B    5   --   8.24355137E+01  4.80958932E+00  4.00893394E+00  2.83087823E+00
  6    6    6      B    5   --   8.37608996E+01  4.75737160E+00  4.01796998E+00  2.78805387E+00
  7    7    7      O    8   --   6.02368440E+01  8.31124387E+00 -2.69367274E+00  6.30120850E+00
  8    8    8      O    8   --   5.92944960E+01  8.33325620E+00 -2.70604577E+00  6.29924470E+00
  9    9    9      O    8   --   5.96385394E+01  8.30380429E+00 -2.70599860E+00  6.30214813E+00
  10   10   10     O    8   --   5.95342569E+01  8.28593267E+00 -2.70804203E+00  6.29935537E+00
  11   11   11     O    8   --   6.06818435E+01  8.29539521E+00 -2.65770755E+00  6.30021199E+00
  12   12   12     O    8   --   6.23726349E+01  8.28098826E+00 -2.65880967E+00  6.30965890E+00
  13   13   13     O    8   --   5.94821445E+01  8.33869638E+00 -2.65609696E+00  6.31002656E+00
  14   14   14     O    8   --   5.81143274E+01  8.29826242E+00 -2.70504938E+00  6.29384086E+00
  15   15   15     O    8   --   6.01241502E+01  8.32592301E+00 -2.61707969E+00  6.31336329E+00
  16   16   16     O    8   --   6.27618175E+01  8.33518478E+00 -2.60895072E+00  6.32189871E+00
  17   17   17     O    8   --   5.84777810E+01  8.27105041E+00 -2.69719848E+00  6.29602568E+00
  18   18   18     O    8   --   5.93700130E+01  8.26312046E+00 -2.70180904E+00  6.29797307E+00
  19   19   19     O    8   --   6.05187225E+01  8.29230369E+00 -2.61227400E+00  6.31651469E+00
  20   20   20     O    8   --   5.97806241E+01  8.20841527E+00 -2.95908438E+00  6.21896718E+00
  21   21   21     O    8   --   5.92803248E+01  8.37446874E+00 -2.63798988E+00  6.30732113E+00
  22   22   22     O    8   --   5.91148512E+01  8.35210573E+00 -2.64133130E+00  6.29935586E+00
  23   23   23     O    8   --   6.06541225E+01  8.27410026E+00 -2.67085758E+00  6.30261128E+00
  24   24   24     O    8   --   6.25589654E+01  8.36300022E+00 -2.34692688E+00  6.36956397E+00
  25   25   25     Sn   50  --   2.23546158E+02  4.74981825E+01  2.73065539E+00  1.35811206E+01
  26   26   26     Sn   50  --   2.30280554E+02  4.80418651E+01  2.63049341E+00  1.35956230E+01
  27   27   27     Sn   50  --   2.19469534E+02  4.80009568E+01  2.62435342E+00  1.36411062E+01
  28   28   28     Sn   50  --   2.14575186E+02  5.04472208E+01  2.64540185E+00  1.36319057E+01
  29   29   29     Pb   82  --   2.09920335E+02  7.59603333E+01  2.85445444E+00  1.53986864E+01
  30   30   30     Pb   82  --   2.42954643E+02  7.67316433E+01  2.28232644E+00  1.54983483E+01
  31   31   31     Pb   82  --   2.06009384E+02  7.69321383E+01  2.96014562E+00  1.54251356E+01
  32   32   32     Pb   82  --   2.39956429E+02  7.87860409E+01  2.24969310E+00  1.55129701E+01
  33   33   33     Pb   82  --   2.08427544E+02  8.00959487E+01  2.87529829E+00  1.54042297E+01
------------------------------------------------------------------------------------------------
  Sum                            3.55956562E+03  7.60689391E+02  1.69415593E-11  2.61999999E+02
```

critic2 took 12.3 s, reading the grids included, with 16 threads (AMD EPYC).

| Element | Valence | Mean N | Hirshfeld charge (e) | Bader charge (e) |
| --- | --- | --- | --- | --- |
| Sn | 14 | 13.612 | +0.388 | +1.359 |
| B | 3 | 2.809 | +0.191 | +2.376 |
| Pb | 16 | 15.448 | +0.552 | +1.418 |
| O | 6 | 6.303 | -0.303 | -1.488 |

The nominal charges are oxidation states that were assumed with the composition, and not calculated, so they need not be this structure's. Against them the mean Bader charges are Sn +1.36 for +2 (68%), B +2.38 for +3 (79%), Pb +1.42 for +2 (71%) and O -1.49 for -2 (74%).

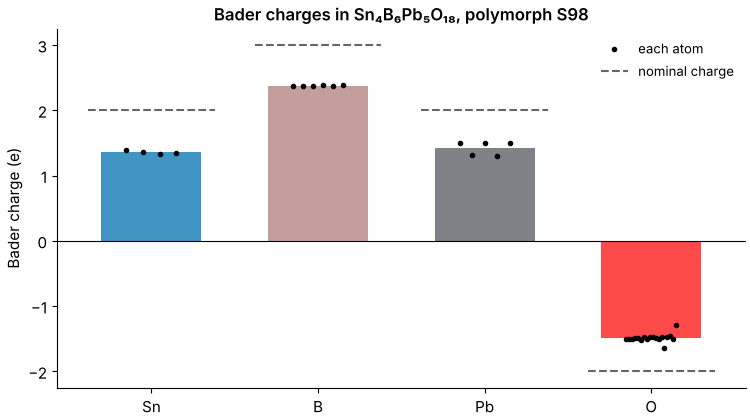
The Bader charge of each atom (dots) and each element's mean (bars), with the assumed nominal charges (dashed).

Neighbours are pairs with no third atom in the sphere that they span, and within 1.2 times either atom's nearest distance, with each distance scaled by the two covalent radii. A contact with under a fifth of the density of the densest one between the same elements is left out, as is one whose line dips twice. Along each pair's straight line the density of all electrons was interpolated, and its least value found. That lies close to the bond critical point of an unbent bond. It is low where closed shells touch, and higher where electrons are shared. Its place divides the distance into two radii.

| Pair | Distance (Å) | In the cell | Least density (e/Å³) | First radius (Å) | Second radius (Å) |
| --- | --- | --- | --- | --- | --- |
| B4–O17 | 1.353 | 1 | 1.480 | 0.45 | 0.91 |
| B6–O6 | 1.355 | 1 | 1.465 | 0.45 | 0.91 |
| B4–O8 | 1.364 | 1 | 1.450 | 0.45 | 0.91 |
| B5–O13 | 1.368 | 1 | 1.430 | 0.45 | 0.92 |
| B2–O12 | 1.370 | 1 | 1.417 | 0.45 | 0.92 |
| B6–O5 | 1.370 | 1 | 1.434 | 0.45 | 0.92 |
| B3–O3 | 1.372 | 1 | 1.408 | 0.45 | 0.92 |
| B1–O15 | 1.373 | 1 | 1.416 | 0.45 | 0.92 |
| B2–O11 | 1.373 | 1 | 1.406 | 0.45 | 0.92 |
| B5–O9 | 1.373 | 1 | 1.411 | 0.45 | 0.92 |
| B1–O1 | 1.379 | 1 | 1.380 | 0.46 | 0.92 |
| B1–O16 | 1.379 | 1 | 1.388 | 0.46 | 0.92 |
| B3–O4 | 1.381 | 1 | 1.378 | 0.46 | 0.93 |
| B2–O2 | 1.382 | 1 | 1.374 | 0.46 | 0.93 |
| B5–O10 | 1.382 | 1 | 1.374 | 0.46 | 0.93 |
| B3–O7 | 1.386 | 1 | 1.368 | 0.46 | 0.93 |
| B6–O14 | 1.399 | 1 | 1.293 | 0.46 | 0.94 |
| B4–O14 | 1.400 | 1 | 1.291 | 0.46 | 0.94 |
| Sn4–O18 | 2.047 | 1 | 0.703 | 1.04 | 1.00 |
| Sn3–O18 | 2.059 | 1 | 0.681 | 1.05 | 1.01 |
| Sn1–O6 | 2.069 | 1 | 0.637 | 1.06 | 1.01 |
| Sn3–O11 | 2.071 | 1 | 0.641 | 1.06 | 1.01 |
| Sn1–O2 | 2.075 | 1 | 0.636 | 1.06 | 1.02 |
| Sn4–O17 | 2.075 | 1 | 0.629 | 1.06 | 1.02 |
| Sn2–O1 | 2.083 | 1 | 0.629 | 1.06 | 1.02 |
| Sn3–O12 | 2.089 | 1 | 0.613 | 1.07 | 1.02 |
| Sn2–O3 | 2.093 | 1 | 0.606 | 1.07 | 1.03 |
| Sn1–O5 | 2.098 | 1 | 0.613 | 1.07 | 1.03 |
| Sn4–O8 | 2.099 | 1 | 0.602 | 1.07 | 1.03 |
| Sn2–O4 | 2.110 | 1 | 0.588 | 1.08 | 1.03 |
| Pb2–O9 | 2.223 | 1 | 0.546 | 1.18 | 1.04 |
| Pb2–O10 | 2.230 | 1 | 0.533 | 1.18 | 1.05 |
| Pb4–O16 | 2.241 | 1 | 0.522 | 1.19 | 1.05 |
| Pb4–O13 | 2.244 | 1 | 0.515 | 1.19 | 1.05 |
| Pb4–O15 | 2.256 | 1 | 0.498 | 1.20 | 1.06 |
| Pb2–O7 | 2.313 | 1 | 0.437 | 1.23 | 1.09 |
| Pb1–O7 | 2.373 | 1 | 0.391 | 1.26 | 1.12 |
| Pb3–O16 | 2.379 | 1 | 0.380 | 1.26 | 1.12 |
| Pb5–O15 | 2.418 | 1 | 0.348 | 1.28 | 1.14 |
| Pb3–O13 | 2.451 | 1 | 0.324 | 1.30 | 1.15 |
| Pb3–O9 | 2.453 | 1 | 0.323 | 1.30 | 1.15 |
| Pb1–O8 | 2.516 | 1 | 0.281 | 1.33 | 1.18 |
| Pb1–O4 | 2.519 | 1 | 0.287 | 1.34 | 1.18 |
| Pb1–O10 | 2.535 | 1 | 0.276 | 1.34 | 1.19 |
| Pb3–O11 | 2.537 | 1 | 0.275 | 1.34 | 1.19 |
| Pb5–O18 | 2.538 | 1 | 0.275 | 1.35 | 1.19 |
| Pb5–O12 | 2.561 | 1 | 0.259 | 1.36 | 1.20 |
| Pb5–O3 | 2.595 | 1 | 0.242 | 1.38 | 1.22 |
| Pb3–O2 | 2.614 | 1 | 0.234 | 1.39 | 1.23 |
| Pb5–O1 | 2.647 | 1 | 0.217 | 1.40 | 1.24 |
| Pb1–O5 | 2.666 | 1 | 0.207 | 1.41 | 1.25 |
| Pb5–O17 | 2.773 | 1 | 0.173 | 1.50 | 1.28 |
| Sn4–Pb2 | 3.497 | 1 | 0.116 | 1.75 | 1.75 |

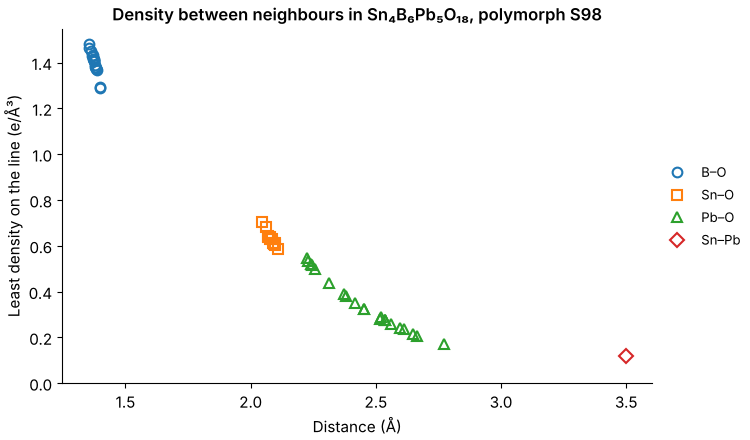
The least electron density on the straight line between each pair of neighbours, against their distance.

This is the density in e/Å³ along the densest contact of each pair of elements, against the share of the way from the first atom to the second.

| Share | B–O, 1.35 Å | Sn–O, 2.05 Å | Pb–O, 2.22 Å | Sn–Pb, 3.50 Å |
| --- | --- | --- | --- | --- |
| 0.15 | 12.5 | 32.8 | 48.1 | 10.5 |
| 0.20 | 4.44 | 21.4 | 19.6 | 2.97 |
| 0.25 | 2.13 | 11.6 | 9.91 | 1.02 |
| 0.30 | 1.54 | 5.47 | 4.79 | 0.483 |
| 0.35 | 1.5 | 2.57 | 2.35 | 0.28 |
| 0.40 | 1.64 | 1.33 | 1.24 | 0.182 |
| 0.45 | 1.88 | 0.846 | 0.754 | 0.134 |
| 0.50 | 2.2 | 0.706 | 0.57 | 0.116 |
| 0.55 | 2.62 | 0.75 | 0.556 | 0.131 |
| 0.60 | 3.17 | 0.941 | 0.676 | 0.187 |
| 0.65 | 3.88 | 1.32 | 0.964 | 0.32 |
| 0.70 | 4.76 | 1.94 | 1.5 | 0.623 |
| 0.75 | 5.78 | 2.92 | 2.4 | 1.42 |
| 0.80 | 7.15 | 4.35 | 3.84 | 3.91 |
| 0.85 | 11.8 | 6.17 | 5.8 | 11.9 |

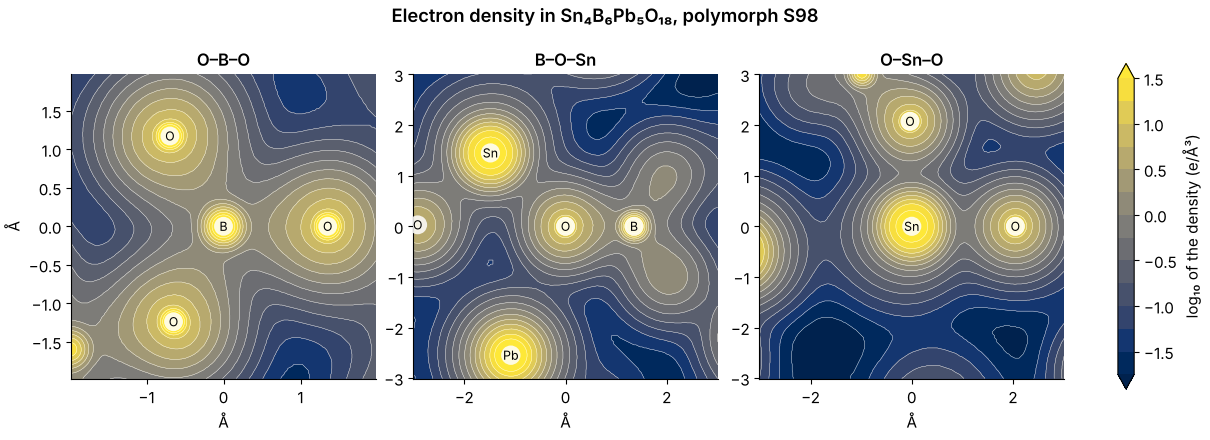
The density of all electrons in planes through O–B–O, B–O–Sn and O–Sn–O, with contours a quarter of a decade apart. Atoms within 0.35 Å of a plane are labelled.

The electron localisation function, ELF, is near 1 where electrons pair, 0.5 in a uniform gas, and near 0 between closed shells. It was found from the smooth valence orbitals on a grid of 30×50×80 points, so it is only qualitative near a nucleus, and means nothing inside the cores. These are its values along the same lines.

| Share | B–O | Sn–O | Pb–O | Sn–Pb |
| --- | --- | --- | --- | --- |
| 0.25 | 0.47 | 0.04 | 0.16 | 0.45 |
| 0.30 | 0.68 | 0.10 | 0.16 | 0.50 |
| 0.35 | 0.80 | 0.18 | 0.24 | 0.55 |
| 0.40 | 0.85 | 0.24 | 0.32 | 0.57 |
| 0.45 | 0.88 | 0.26 | 0.29 | 0.39 |
| 0.50 | 0.88 | 0.29 | 0.23 | 0.22 |
| 0.55 | 0.88 | 0.42 | 0.28 | 0.24 |
| 0.60 | 0.86 | 0.62 | 0.48 | 0.36 |
| 0.65 | 0.82 | 0.77 | 0.71 | 0.46 |
| 0.70 | 0.75 | 0.82 | 0.82 | 0.51 |
| 0.75 | 0.65 | 0.81 | 0.84 | 0.43 |

| Pair | Mean ELF where the density is least |
| --- | --- |
| B–O | 0.74 |
| Sn–O | 0.27 |
| Pb–O | 0.16 |
| Sn–Pb | 0.22 |

Only the outer shell of B counts in this ELF, which raises it beside that element even where a bond is ionic. A high value there doesn't show covalent bonding.

Its maxima above 0.6 that lie over 0.45 Å from every nucleus mark bonding pairs, lone pairs, or the closed outer shell of an anion or a cation. One this close to a heavy atom can lie inside its core. In a void with almost no density the function is unreliable. Those over 0.5 Å beyond the nearest atom's covalent radius aren't listed. This is the highest beside each site.

| Nearest site | ELF | Fractional position | Distance (Å) | Next nearest | Its distance (Å) |
| --- | --- | --- | --- | --- | --- |
| O14 | 0.90 | 0.400 0.740 0.050 | 0.64 | B6 | 1.73 |
| O6 | 0.89 | 0.167 0.760 0.262 | 0.58 | B6 | 1.67 |
| B4 | 0.88 | 0.067 0.800 0.938 | 0.68 | O8 | 0.69 |
| O17 | 0.88 | 0.367 0.800 0.825 | 0.62 | B4 | 1.69 |
| O5 | 0.88 | 0.767 0.820 0.112 | 0.63 | B6 | 1.75 |
| B6 | 0.88 | 0.967 0.780 0.150 | 0.68 | O5 | 0.69 |
| B3 | 0.88 | 0.967 0.200 0.925 | 0.69 | O7 | 0.70 |
| O8 | 0.88 | 0.833 0.820 0.962 | 0.60 | B4 | 1.76 |
| O13 | 0.88 | 0.067 0.240 0.300 | 0.60 | B5 | 1.75 |
| B2 | 0.88 | 0.467 0.800 0.512 | 0.67 | O12 | 0.71 |
| O11 | 0.88 | 0.267 0.820 0.475 | 0.69 | B2 | 0.69 |
| B1 | 0.88 | 0.633 0.200 0.588 | 0.69 | O1 | 0.69 |
| O1 | 0.88 | 0.433 0.200 0.625 | 0.58 | B1 | 1.66 |
| O9 | 0.88 | 0.500 0.240 0.212 | 0.69 | B5 | 0.70 |
| O3 | 0.88 | 0.967 0.200 0.750 | 0.62 | B3 | 1.76 |
| O10 | 0.88 | 0.333 0.280 0.075 | 0.61 | B5 | 1.78 |
| O16 | 0.88 | 0.667 0.180 0.500 | 0.64 | B1 | 0.75 |
| O2 | 0.88 | 0.667 0.840 0.362 | 0.59 | B2 | 1.77 |
| B5 | 0.88 | 0.267 0.240 0.250 | 0.67 | O13 | 0.72 |
| O15 | 0.88 | 0.033 0.180 0.588 | 0.63 | B1 | 1.70 |
| O12 | 0.88 | 0.467 0.780 0.600 | 0.66 | B2 | 1.78 |
| O7 | 0.87 | 0.967 0.160 0.012 | 0.62 | B3 | 1.79 |
| O4 | 0.87 | 0.367 0.220 0.888 | 0.59 | B3 | 1.78 |
| O18 | 0.87 | 0.767 0.860 0.700 | 0.64 | Sn3 | 2.30 |
| Sn1 | 0.85 | 0.733 0.460 0.312 | 1.57 | O13 | 2.61 |
| Sn2 | 0.84 | 0.433 0.540 0.738 | 1.54 | O17 | 2.90 |
| Sn3 | 0.83 | 0.967 0.480 0.600 | 1.47 | Pb4 | 2.72 |
| Sn4 | 0.81 | 0.900 0.480 0.888 | 1.45 | B3 | 2.32 |

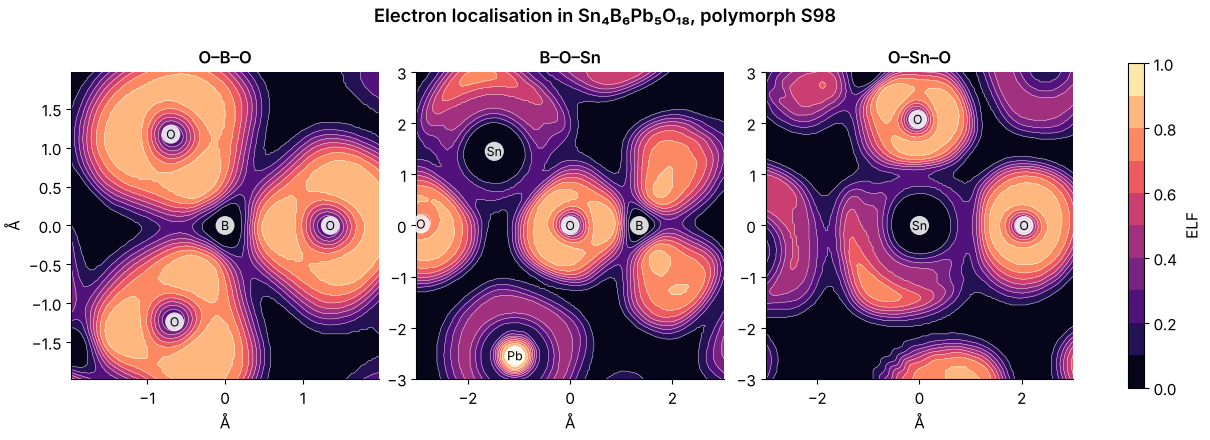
The electron localisation function of the valence electrons in planes through O–B–O, B–O–Sn and O–Sn–O. Atoms within 0.35 Å of a plane are labelled, and values inside their cores mean nothing. Any specks or ragged edges where the density is low are numerical noise.

VASP averages an electron's electrostatic energy in the smooth density over a small sphere round each nucleus. Between atoms of one element, a lower energy tends to bind the core electrons more tightly. It isn't a core level, which also feels exchange and correlation, and the true shape of the atom's own shells inside its sphere. So calculated core levels can split by more or less. These are VASP's values in eV, with the atoms in order of atomic number.

```
 average (electrostatic) potential at core
       1 -31.1578       2 -31.2694       3 -31.3791       4 -31.6564       5 -31.0391
       6 -31.6687       7-121.3689       8-121.4628       9-121.4235      10-121.5519
      11-121.5912      12-121.5336      13-121.5511      14-121.6065      15-121.2384
      16-121.3488      17-121.3911      18-121.4075      19-121.1531      20-122.3943
      21-121.2531      22-121.3656      23-121.5115      24-120.8989      25 -83.0751
      26 -82.9344      27 -82.7437      28 -82.8559      29 -58.3102      30 -58.3950
      31 -57.8779      32 -58.2802      33 -58.0407
```

| Site | Energy at the core (eV) | Below the element's mean (eV) | Madelung potential of the Bader charges (V) | Of the nominal charges (V) |
| --- | --- | --- | --- | --- |
| Sn1 | -83.075 | +0.17 | -13.55 | -18.65 |
| Sn2 | -82.934 | +0.03 | -13.05 | -18.41 |
| Sn3 | -82.744 | -0.16 | -13.18 | -19.45 |
| Sn4 | -82.856 | -0.05 | -12.83 | -18.58 |
| B1 | -31.158 | -0.20 | -35.83 | -47.56 |
| B2 | -31.269 | -0.09 | -35.75 | -46.87 |
| B3 | -31.379 | +0.02 | -34.03 | -44.38 |
| B4 | -31.656 | +0.29 | -34.21 | -43.51 |
| B5 | -31.039 | -0.32 | -34.53 | -45.31 |
| B6 | -31.669 | +0.31 | -34.15 | -43.27 |
| Pb1 | -58.310 | +0.13 | -15.51 | -21.08 |
| Pb2 | -58.395 | +0.21 | -11.23 | -16.33 |
| Pb3 | -57.878 | -0.30 | -16.96 | -23.43 |
| Pb4 | -58.280 | +0.10 | -11.61 | -17.34 |
| Pb5 | -58.041 | -0.14 | -17.32 | -24.30 |
| O1 | -121.369 | -0.08 | +18.44 | +23.69 |
| O2 | -121.463 | +0.02 | +18.58 | +24.03 |
| O3 | -121.424 | -0.02 | +19.31 | +25.00 |
| O4 | -121.552 | +0.10 | +19.50 | +25.51 |
| O5 | -121.591 | +0.14 | +19.71 | +26.05 |
| O6 | -121.534 | +0.09 | +20.39 | +26.89 |
| O7 | -121.551 | +0.10 | +19.53 | +25.81 |
| O8 | -121.606 | +0.16 | +19.87 | +26.00 |
| O9 | -121.238 | -0.21 | +19.04 | +25.16 |
| O10 | -121.349 | -0.10 | +19.63 | +26.06 |
| O11 | -121.391 | -0.06 | +18.64 | +23.96 |
| O12 | -121.407 | -0.04 | +18.64 | +23.76 |
| O13 | -121.153 | -0.29 | +18.99 | +24.84 |
| O14 | -122.394 | +0.95 | +26.62 | +33.08 |
| O15 | -121.253 | -0.19 | +17.81 | +22.94 |
| O16 | -121.366 | -0.08 | +17.59 | +22.92 |
| O17 | -121.511 | +0.06 | +19.82 | +25.86 |
| O18 | -120.899 | -0.55 | +10.87 | +16.54 |

The Madelung potentials are Ewald sums over point charges at the other nuclei. A higher one binds electrons more tightly, but it leaves out the atom's own charge and the shapes of its neighbours, so it need not follow small shifts. Their energy, E = ½ Σ qV, is -17.94 eV per atom with the Bader charges and -31.27 with the nominal ones.

## Inelastic neutron scattering of polymorph S98

The phonons here are calculated in the learned interatomic potential that was used for the structure search.

A neutron that creates a phonon loses that phonon's energy, so the scattering at each momentum transfer Q maps the spectrum. For one mode of angular frequency ω and eigenvector e, the strength is |Σ b·exp(−Q·U·Q/2)·(Q·e)/√m|²·(n + 1)·ħ/(2ω). Σ runs over the primitive cell's N atoms, b is the natural element's coherent scattering length in pymatgen's table, U the atom's mean square displacement, m its mass and n the mode's occupation. The dynamical matrix is taken at Q with the atoms' positions in its phases, so e already holds the phase factor through which the atoms interfere. S(Q, E) is the sum of the strengths in an energy bin, averaged over the directions of Q, and divided by N and by the bin's width. Modes under 0.1 THz are left out.

### Polymorph S98

The phonons are the learned potential's, from a supercell of 2508 atoms. In each of 40 shells of Q, 0.25 1/Å thick, 100 vectors were drawn at random. The table gives S(Q, E) in thousandths of fm² per meV and atom, averaged over ranges of Q in 1/Å. Empty rows are skipped. Below the optical modes the scattering comes from few of the vectors, and is the least sure. Warming fills the low modes, but its thermal factor also weakens every one-phonon line, so the warm spectrum can lie under the cold one at high energies.

| Energy (meV) | 20 K, Q 0 to 2 | 20 K, Q 2 to 4 | 20 K, Q 4 to 6 | 20 K, Q 6 to 8 | 20 K, Q 8 to 10 | 300 K, Q 2 to 10 |
| --- | --- | --- | --- | --- | --- | --- |
| 0.0 to 2.6 | 9.7 | 84.9 | 194.8 | 368.6 | 554.2 | 923.3 |
| 2.6 to 5.2 | 7.9 | 68.5 | 164.4 | 281.8 | 410.1 | 492.5 |
| 5.2 to 7.8 | 6.8 | 54.1 | 140.0 | 238.0 | 352.4 | 304.9 |
| 7.8 to 10.3 | 7.0 | 46.9 | 115.3 | 203.2 | 294.1 | 190.4 |
| 10.3 to 12.9 | 7.6 | 39.1 | 98.2 | 169.3 | 234.0 | 124.6 |
| 12.9 to 15.5 | 5.0 | 26.4 | 66.8 | 119.0 | 164.5 | 73.8 |
| 15.5 to 18.1 | 4.7 | 27.4 | 74.3 | 121.0 | 163.5 | 65.6 |
| 18.1 to 20.7 | 3.1 | 19.6 | 52.8 | 81.3 | 110.9 | 39.5 |
| 20.7 to 23.3 | 2.3 | 13.7 | 38.8 | 56.4 | 82.0 | 27.3 |
| 23.3 to 25.8 | 2.3 | 11.8 | 32.7 | 49.7 | 72.8 | 23.5 |
| 25.8 to 28.4 | 1.3 | 6.9 | 18.9 | 27.3 | 38.9 | 12.7 |
| 28.4 to 31.0 | 0.5 | 3.1 | 9.2 | 14.3 | 20.9 | 7.5 |
| 31.0 to 33.6 | 0.6 | 4.2 | 11.5 | 17.4 | 25.0 | 7.6 |
| 33.6 to 36.2 | 1.4 | 7.6 | 24.2 | 34.3 | 50.6 | 13.9 |
| 36.2 to 38.8 | 1.5 | 8.7 | 26.2 | 39.3 | 59.3 | 15.6 |
| 38.8 to 41.3 | 1.7 | 9.1 | 27.0 | 36.6 | 55.4 | 15.2 |
| 41.3 to 43.9 | 1.4 | 7.2 | 23.2 | 33.9 | 50.0 | 13.2 |
| 43.9 to 46.5 | 1.1 | 5.7 | 16.8 | 23.9 | 36.2 | 9.1 |
| 46.5 to 49.1 | 1.2 | 5.9 | 17.5 | 26.4 | 35.4 | 9.2 |
| 49.1 to 51.7 | 0.5 | 2.5 | 6.8 | 11.1 | 14.8 | 3.6 |
| 51.7 to 54.3 | 0.0 | 0.2 | 0.7 | 0.9 | 1.6 | 0.3 |
| 54.3 to 56.9 | 0.6 | 2.5 | 6.4 | 11.6 | 16.5 | 4.0 |
| 56.9 to 59.4 | 0.4 | 1.8 | 5.0 | 7.5 | 11.7 | 3.3 |
| 59.4 to 62.0 | 0.1 | 0.4 | 1.1 | 2.3 | 3.0 | 0.8 |
| 62.0 to 64.6 | 0.2 | 1.5 | 7.7 | 10.4 | 16.0 | 4.5 |
| 64.6 to 67.2 | 0.1 | 0.7 | 1.7 | 3.3 | 4.8 | 1.5 |
| 67.2 to 69.8 | 0.3 | 1.4 | 4.0 | 6.7 | 9.9 | 3.3 |
| 69.8 to 72.4 | 0.3 | 1.9 | 7.9 | 11.1 | 17.7 | 4.1 |
| 72.4 to 74.9 | 0.5 | 2.6 | 10.7 | 16.0 | 22.0 | 5.1 |
| 74.9 to 77.5 | 0.6 | 3.1 | 12.9 | 19.7 | 28.4 | 6.4 |
| 77.5 to 80.1 | 1.0 | 4.7 | 21.4 | 29.7 | 45.0 | 10.6 |
| 82.7 to 85.3 | 0.2 | 1.2 | 5.3 | 7.5 | 11.6 | 3.0 |
| 87.9 to 90.4 | 0.2 | 3.8 | 10.4 | 16.8 | 25.9 | 5.0 |
| 90.4 to 93.0 | 0.3 | 7.1 | 20.1 | 31.7 | 49.4 | 9.8 |
| 93.0 to 95.6 | 0.0 | 0.0 | 0.0 | 0.0 | 0.0 | 0.0 |
| 103.4 to 106.0 | 0.4 | 1.0 | 4.0 | 6.6 | 9.1 | 2.3 |
| 116.3 to 118.9 | 1.1 | 3.1 | 10.3 | 19.2 | 24.6 | 5.7 |
| 118.9 to 121.5 | 0.3 | 1.0 | 3.4 | 6.2 | 8.2 | 2.1 |
| 124.0 to 126.6 | 0.2 | 0.6 | 2.1 | 3.9 | 5.6 | 1.3 |
| 126.6 to 129.2 | 0.1 | 0.3 | 1.1 | 2.3 | 2.6 | 0.7 |
| 147.3 to 149.9 | 0.2 | 1.9 | 2.2 | 6.9 | 8.1 | 2.4 |
| 149.9 to 152.5 | 0.2 | 2.6 | 3.0 | 8.7 | 11.3 | 3.1 |
| 152.5 to 155.1 | 0.4 | 4.7 | 5.1 | 14.9 | 18.8 | 5.4 |
| 155.1 to 157.6 | 0.2 | 3.0 | 3.4 | 9.8 | 12.2 | 3.5 |
| 157.6 to 160.2 | 0.3 | 3.9 | 4.6 | 12.8 | 16.2 | 4.5 |
| 160.2 to 162.8 | 0.1 | 2.1 | 2.8 | 6.9 | 8.9 | 2.6 |
| 162.8 to 165.4 | 0.1 | 1.8 | 2.2 | 5.8 | 8.1 | 2.1 |
| 165.4 to 168.0 | 0.1 | 0.6 | 0.7 | 2.2 | 2.9 | 0.8 |
| 168.0 to 170.6 | 0.1 | 1.1 | 1.3 | 3.2 | 4.1 | 1.2 |
| 170.6 to 173.1 | 0.0 | 0.0 | 0.0 | 0.1 | 0.1 | 0.0 |

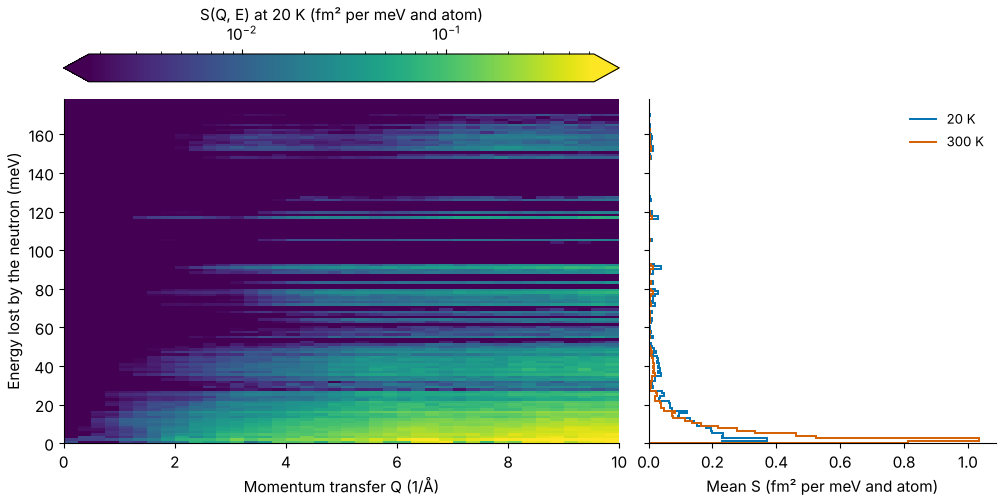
The coherent one-phonon scattering by a powder of S98 at 20 K (left, on a logarithmic scale), and its mean over Q from 2 to 10 1/Å at two temperatures (right). The speckle comes from sampling 100 vectors in each shell of Q.

These are the peaks of the mean spectrum at 20 K. A peak is a bin, 1.29 meV wide, that stands over three combined standard errors above the dip between it and any higher one. The search starts after the first bin that lies wholly above 0.1 THz, and at most the ten highest are listed. The spectrum is highest at 1.9 meV, with S = 0.3703 ±0.0077, but that bin doesn't pass this test, so the table omits it.

| Energy (meV) | THz | S (fm² per meV and atom) | Standard error of S over ten batches of directions |
| --- | --- | --- | --- |
| 16.2 | 3.91 | 0.1207 | ±0.0010 |
| 25.2 | 6.09 | 0.0480 | ±0.0012 |
| 32.9 | 7.97 | 0.0211 | ±0.0004 |
| 35.5 | 8.59 | 0.0393 | ±0.0007 |
| 38.1 | 9.22 | 0.0367 | ±0.0006 |
| 43.3 | 10.47 | 0.0298 | ±0.0006 |
| 47.2 | 11.40 | 0.0246 | ±0.0004 |
| 78.2 | 18.90 | 0.0303 | ±0.0007 |
| 91.1 | 22.03 | 0.0379 | ±0.0008 |
| 116.9 | 28.27 | 0.0286 | ±0.0006 |

### Limits

As a test, six supercells were drawn from the harmonic phonons' own distribution of displacements, with zero-point motion. This is the rms force that the harmonic constants miss in them, as a share of the whole, at the first of 100, 300 and 600 K where it passes 40%. The test's supercell is smaller than the phonons', and has harmonic constants of its own. A large share need not shift an element's mean frequency much.

| T (K) | All atoms of S98 | B | O | Sn | Pb |
| --- | --- | --- | --- | --- | --- |
| 300 | 40% | 29% | 46% | 36% | 41% |
| 600 | 61% | 42% | 69% | 49% | 52% |

The bars cover the sampling alone. Incoherent scattering, absorption, scattering by several phonons and the modes' widths are left out, as is which Q and E an instrument can reach. With the force constants interpolated between the supercell's own wave vectors, S98 has imaginary modes down to 0.16i THz, which are left out of any sum that meets them. At q = (0, 1/8, 1/8) in the conventional cell's reciprocal axes, interpolation gives 0.16i THz, and a supercell that holds that wave vector gives 0.17 THz. So that mode is an artefact of the interpolation. In S98 61% of the rms force at 600 K isn't harmonic, so its values at that temperature and above are rough. For O in S98 46% of the rms force isn't harmonic at 300 K, so that element's motion is rough from there. No separate long-range electric term is added to the phonons, so the splitting of longitudinal from transverse optical modes is missing at Γ and rough near it. Neutrons are strongly absorbed by natural B, and that absorption is left out.

## Powder patterns and thermal motion of polymorph S98

DFT here is VASP in r²SCAN+rVV10.

The phonons here are calculated in the learned interatomic potential that was used for the structure search.

A powder pattern is how a laboratory would recognise the phase. The lines' places follow from the cell by Bragg's law, λ = 2d sin θ, and their strengths from the structure factor F = Σ f·exp(−2π² g·U·g)·exp(2πi g·r), summed over the atoms. Here g is the reciprocal vector of length 1/d, r an atom's place, U its tensor of mean square displacements, and f its scattering strength. For X-rays f starts at the atomic number and falls with sin θ/λ, and for neutrons it's a fixed length, which doesn't grow with the atomic number. Both come from standard tables for neutral, natural atoms. The wavelength is set to λ = 1.5406 Å (copper Kα₁) throughout.

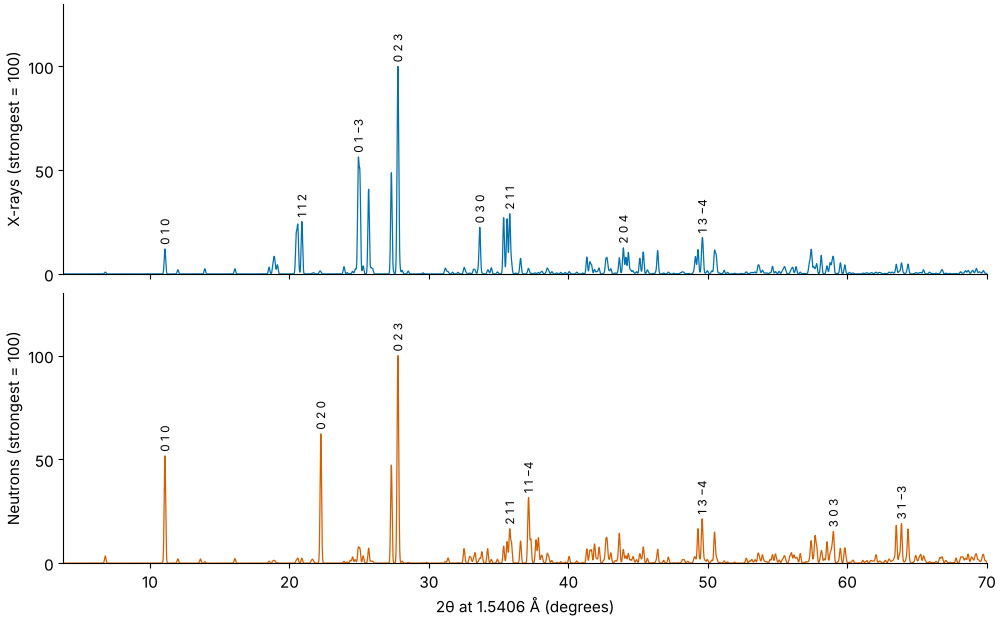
The calculated powder pattern of S98, for X-rays (top) and neutrons (bottom). Lines are given a full width of 0.12°, and some strong peaks are labelled, in the conventional cell of S98, by the reflection that adds the most at their top.

### Polymorph S98

DFT's static cell, in P1, has a = 5.015, b = 8.417 and c = 13.393 Å, with α = 78.1°, β = 79.6° and γ = 74.1°. No thermal expansion could be calculated for it, so that cell is used, and a warm sample's lines would shift.

#### Thermal motion

An atom of mass m has U = Σ E·e·e*/(m·ω²), averaged over the mesh's wave vectors and summed over the branches, where E is a mode's energy with its zero-point part and e the atom's part of its eigenvector. These come from the learned potential's harmonic phonons, on a mesh of 14×8×4. A finite mesh misses a little of the longest waves' motion. At 300 K the distinct sites have the following, in Å², with B = 8π²U for the mean.

| Element and Wyckoff letter | x | y | z | Least U | Middle | Greatest | Mean U | B |
| --- | --- | --- | --- | --- | --- | --- | --- | --- |
| B a | 0.7327 | 0.1782 | 0.5462 | 0.0110 | 0.0133 | 0.0341 | 0.0195 | 1.54 |
| B a | 0.4096 | 0.8109 | 0.4694 | 0.0095 | 0.0121 | 0.0318 | 0.0178 | 1.40 |
| B a | 0.0324 | 0.1980 | 0.8748 | 0.0111 | 0.0150 | 0.0257 | 0.0173 | 1.36 |
| B a | 0.2007 | 0.7837 | 0.9465 | 0.0106 | 0.0108 | 0.0304 | 0.0173 | 1.37 |
| B a | 0.3651 | 0.2331 | 0.2091 | 0.0116 | 0.0138 | 0.0478 | 0.0244 | 1.93 |
| B a | 0.1079 | 0.7702 | 0.1422 | 0.0105 | 0.0118 | 0.0584 | 0.0269 | 2.12 |
| O a | 0.5411 | 0.2033 | 0.6328 | 0.0148 | 0.0226 | 0.0415 | 0.0263 | 2.08 |
| O a | 0.5550 | 0.8261 | 0.3713 | 0.0093 | 0.0265 | 0.0981 | 0.0446 | 3.52 |
| O a | 0.9004 | 0.1966 | 0.7938 | 0.0153 | 0.0207 | 0.0445 | 0.0268 | 2.12 |
| O a | 0.3116 | 0.1997 | 0.8587 | 0.0109 | 0.0230 | 0.0519 | 0.0286 | 2.26 |
| O a | 0.8218 | 0.8057 | 0.1532 | 0.0117 | 0.0167 | 0.0582 | 0.0288 | 2.28 |
| O a | 0.2421 | 0.7450 | 0.2255 | 0.0103 | 0.0182 | 0.1896 | 0.0727 | 5.74 |
| O a | 0.8989 | 0.1811 | 0.9751 | 0.0122 | 0.0195 | 0.0475 | 0.0264 | 2.09 |
| O a | 0.9309 | 0.8103 | 0.9292 | 0.0102 | 0.0168 | 0.0565 | 0.0278 | 2.20 |
| O a | 0.6429 | 0.2237 | 0.2091 | 0.0114 | 0.0254 | 0.0818 | 0.0395 | 3.12 |
| O a | 0.2724 | 0.2517 | 0.1152 | 0.0123 | 0.0209 | 0.1385 | 0.0572 | 4.52 |
| O a | 0.1328 | 0.8093 | 0.4805 | 0.0115 | 0.0179 | 0.0624 | 0.0306 | 2.42 |
| O a | 0.5342 | 0.8018 | 0.5540 | 0.0112 | 0.0173 | 0.0444 | 0.0243 | 1.92 |
| O a | 0.1901 | 0.2210 | 0.2998 | 0.0137 | 0.0181 | 0.1151 | 0.0490 | 3.87 |
| O a | 0.2701 | 0.7631 | 0.0459 | 0.0105 | 0.0119 | 0.0487 | 0.0237 | 1.87 |
| O a | 0.0119 | 0.1652 | 0.5457 | 0.0110 | 0.0181 | 0.0483 | 0.0258 | 2.03 |
| O a | 0.6374 | 0.1708 | 0.4573 | 0.0123 | 0.0199 | 0.0768 | 0.0363 | 2.87 |
| O a | 0.4104 | 0.7822 | 0.8672 | 0.0101 | 0.0175 | 0.0785 | 0.0354 | 2.79 |
| O a | 0.8838 | 0.8061 | 0.7046 | 0.0096 | 0.0190 | 0.0264 | 0.0183 | 1.45 |
| Sn a | 0.6337 | 0.6525 | 0.2731 | 0.0157 | 0.0282 | 0.0363 | 0.0267 | 2.11 |
| Sn a | 0.5270 | 0.3480 | 0.7435 | 0.0123 | 0.0186 | 0.0207 | 0.0172 | 1.36 |
| Sn a | 0.9251 | 0.6614 | 0.5934 | 0.0118 | 0.0165 | 0.0234 | 0.0172 | 1.36 |
| Sn a | 0.8291 | 0.6567 | 0.8442 | 0.0107 | 0.0180 | 0.0249 | 0.0179 | 1.41 |
| Pb a | 0.5501 | 0.0279 | 0.0099 | 0.0129 | 0.0220 | 0.0274 | 0.0208 | 1.64 |
| Pb a | 0.8415 | 0.3804 | 0.0782 | 0.0139 | 0.0205 | 0.0368 | 0.0238 | 1.88 |
| Pb a | 0.9156 | 0.0110 | 0.3313 | 0.0145 | 0.0186 | 0.0322 | 0.0218 | 1.72 |
| Pb a | 0.2205 | 0.3440 | 0.4296 | 0.0146 | 0.0196 | 0.0293 | 0.0212 | 1.67 |
| Pb a | 0.2359 | 0.9802 | 0.6867 | 0.0124 | 0.0160 | 0.0211 | 0.0165 | 1.30 |

| T (K) | Mean U of B | Mean U of O | Mean U of Sn | Mean U of Pb |
| --- | --- | --- | --- | --- |
| 0 | 0.0035 | 0.0051 | 0.0019 | 0.0016 |
| 100 | 0.0082 | 0.0130 | 0.0069 | 0.0071 |
| 200 | 0.0143 | 0.0236 | 0.0133 | 0.0139 |
| 300 | 0.0205 | 0.0346 | 0.0198 | 0.0208 |
| 400 | 0.0268 | 0.0457 | 0.0263 | 0.0277 |
| 600 | 0.0397 | 0.0680 | 0.0394 | 0.0415 |
| 900 | 0.0590 | 0.1017 | 0.0590 | 0.0622 |

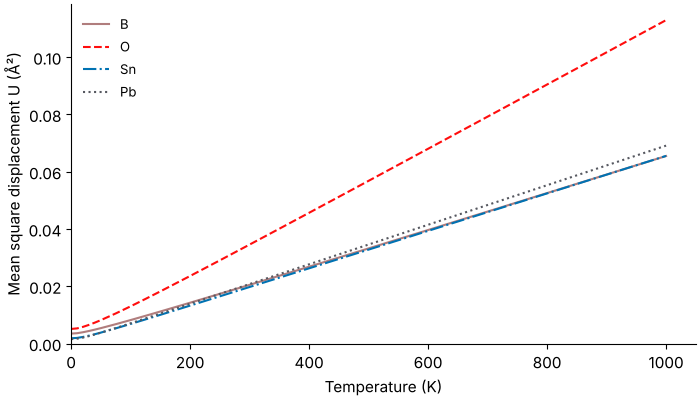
The harmonic mean square displacement along one direction in S98, averaged over directions and over each element's atoms. What remains at 0 K is zero-point motion.

#### The strongest X-ray line, worked through

For 0 2 3, d = 3.2119 Å, so 2θ = 27.75° and sin θ/λ = 0.1557 per Å. Each element's sum is over its atoms in the calculated cell of 33, and holds their phases and thermal factors.

| Element | f (electrons) | Sum, real part | Imaginary part |
| --- | --- | --- | --- |
| B | 3.24 | 3.753 | 1.136 |
| O | 6.38 | 3.151 | 1.131 |
| Sn | 42.96 | 2.855 | 0.036 |
| Pb | 73.16 | 4.642 | 0.538 |

Adding f times each sum gives |F| = 497.2 electrons. The line's strength is |F|² times the number of equivalent reflections, 2, times the Lorentz and polarisation factor (1 + cos²2θ)/(sin²θ·cos θ) = 31.9. Neutrons have the same form without the factor 1 + cos²2θ.

#### Lines

From 2θ = 3.1° to 70°, 281 distinct reflections reach 1% of the strongest for X-rays or for neutrons. These are the 150 strongest. Reflections that overlap are listed apart.

| h k l | d (Å) | 2θ (°) | Equivalents | X-ray F (electrons) | X-ray strength (strongest = 100) | Neutron F (fm) | Neutron strength (strongest = 100) |
| --- | --- | --- | --- | --- | --- | --- | --- |
| 0 0 1 | 12.9933 | 6.80 | 2 | 14.6 | 1.5 | 6.3 | 5.6 |
| 0 1 0 | 7.9839 | 11.07 | 2 | 87.4 | 20.5 | 39.7 | 83.1 |
| 0 1 1 | 7.3674 | 12.00 | 2 | 38.8 | 3.4 | 8.6 | 3.3 |
| 0 0 2 | 6.4966 | 13.62 | 2 | 6.8 | 0.1 | 9.7 | 3.3 |
| 0 1 −1 | 6.3501 | 13.93 | 2 | 50.2 | 4.2 | 5.6 | 1.0 |
| 0 1 2 | 5.5043 | 16.09 | 2 | 58.2 | 4.3 | 11.9 | 3.6 |
| 1 0 0 | 4.7815 | 18.54 | 2 | 76.8 | 5.5 | 9.0 | 1.5 |
| 1 1 1 | 4.7112 | 18.82 | 2 | 85.9 | 6.7 | 9.3 | 1.6 |
| 1 0 1 | 4.6916 | 18.90 | 2 | 104.4 | 9.8 | 7.9 | 1.1 |
| 0 1 −2 | 4.6749 | 18.97 | 2 | 84.3 | 6.4 | 8.2 | 1.2 |
| 1 1 0 | 4.6349 | 19.13 | 2 | 92.6 | 7.5 | 4.3 | 0.3 |
| 0 0 3 | 4.3311 | 20.49 | 2 | 200.8 | 30.8 | 11.5 | 2.1 |
| 1 0 −1 | 4.3075 | 20.60 | 2 | 224.0 | 37.9 | 15.6 | 3.8 |
| 1 1 2 | 4.2484 | 20.89 | 2 | 242.2 | 43.1 | 15.8 | 3.8 |
| 0 1 3 | 4.1019 | 21.65 | 2 | 24.4 | 0.4 | 13.3 | 2.5 |
| 0 2 0 | 3.9920 | 22.25 | 2 | 46.1 | 1.4 | 86.4 | 100.0 |
| 1 −1 0 | 3.7189 | 23.91 | 2 | 103.6 | 5.9 | 11.1 | 1.4 |
| 1 2 1 | 3.6261 | 24.53 | 2 | 60.7 | 1.9 | 20.1 | 4.5 |
| 1 −1 1 | 3.5994 | 24.71 | 2 | 78.0 | 3.1 | 15.7 | 2.7 |
| 0 1 −3 | 3.5678 | 24.94 | 2 | 417.3 | 88.3 | 32.8 | 11.6 |
| −1 1 1 | 3.5517 | 25.05 | 2 | 393.1 | 77.6 | 31.8 | 10.8 |
| 1 2 0 | 3.5193 | 25.29 | 2 | 115.7 | 6.6 | 23.2 | 5.7 |
| 1 2 2 | 3.4665 | 25.68 | 2 | 382.2 | 69.6 | 33.7 | 11.6 |
| 1 0 3 | 3.4431 | 25.86 | 2 | 101.3 | 4.8 | 12.4 | 1.5 |
| 1 1 −2 | 3.4283 | 25.97 | 2 | 91.2 | 3.9 | 11.5 | 1.3 |
| 1 −1 2 | 3.2632 | 27.31 | 2 | 445.6 | 83.1 | 91.7 | 76.0 |
| 0 2 3 | 3.2119 | 27.75 | 2 | 497.2 | 100.0 | 101.2 | 89.8 |
| 1 2 −1 | 3.2064 | 27.80 | 2 | 472.5 | 90.0 | 101.6 | 90.2 |
| 0 1 4 | 3.1991 | 27.87 | 2 | 101.8 | 4.2 | 6.2 | 0.3 |
| −1 1 2 | 3.1930 | 27.92 | 2 | 85.1 | 2.9 | 7.2 | 0.4 |
| 0 2 −2 | 3.1751 | 28.08 | 2 | 85.2 | 2.9 | 13.0 | 1.4 |
| 1 0 4 | 2.8679 | 31.16 | 2 | 112.4 | 4.0 | 12.6 | 1.1 |
| 0 1 −4 | 2.8489 | 31.37 | 2 | 77.0 | 1.8 | 23.8 | 4.0 |
| 0 2 4 | 2.7522 | 32.51 | 2 | 88.1 | 2.2 | 29.2 | 5.6 |
| 1 −2 0 | 2.7498 | 32.54 | 2 | 106.4 | 3.3 | 30.7 | 6.1 |
| 0 2 −3 | 2.7198 | 32.91 | 2 | 52.4 | 0.8 | 26.6 | 4.5 |
| −1 2 1 | 2.7114 | 33.01 | 2 | 27.9 | 0.2 | 25.1 | 4.0 |
| 0 3 1 | 2.6963 | 33.20 | 2 | 113.7 | 3.6 | 22.2 | 3.1 |
| 1 3 1 | 2.6877 | 33.31 | 2 | 104.9 | 3.0 | 35.4 | 7.8 |
| 1 −2 1 | 2.6696 | 33.54 | 2 | 115.7 | 3.6 | 13.0 | 1.0 |
| 0 3 0 | 2.6613 | 33.65 | 2 | 375.9 | 37.8 | 24.6 | 3.7 |
| 1 3 2 | 2.6500 | 33.80 | 2 | 51.0 | 0.7 | 38.2 | 8.8 |
| 0 3 2 | 2.6193 | 34.21 | 2 | 95.3 | 2.3 | 43.3 | 11.1 |
| 0 0 5 | 2.5987 | 34.49 | 2 | 114.1 | 3.3 | 15.8 | 1.5 |
| −1 2 2 | 2.5679 | 34.91 | 2 | 82.8 | 1.7 | 23.1 | 3.0 |
| 1 0 −4 | 2.5364 | 35.36 | 2 | 438.6 | 46.2 | 48.7 | 13.2 |
| 1 1 5 | 2.5195 | 35.61 | 2 | 435.1 | 44.7 | 54.4 | 16.3 |
| 2 1 1 | 2.5066 | 35.79 | 2 | 456.8 | 48.8 | 68.6 | 25.6 |
| 1 −2 2 | 2.4982 | 35.92 | 2 | 201.8 | 9.4 | 52.7 | 15.0 |
| 0 3 3 | 2.4558 | 36.56 | 2 | 150.9 | 5.1 | 37.0 | 7.2 |
| 1 3 −1 | 2.4543 | 36.58 | 2 | 178.6 | 7.1 | 41.3 | 8.9 |
| 1 0 5 | 2.4206 | 37.11 | 2 | 112.7 | 2.7 | 61.5 | 19.3 |
| 1 1 −4 | 2.4182 | 37.15 | 2 | 75.6 | 1.2 | 66.7 | 22.6 |
| −1 1 4 | 2.4165 | 37.18 | 2 | 79.8 | 1.4 | 55.5 | 15.7 |
| 2 0 1 | 2.4083 | 37.31 | 2 | 52.2 | 0.6 | 59.7 | 18.0 |
| 1 2 5 | 2.3851 | 37.68 | 2 | 42.0 | 0.4 | 60.0 | 17.8 |
| 2 2 1 | 2.3750 | 37.85 | 2 | 74.6 | 1.2 | 63.2 | 19.7 |
| 0 2 5 | 2.3639 | 38.04 | 2 | 74.3 | 1.1 | 22.9 | 2.6 |
| 0 1 −5 | 2.3589 | 38.12 | 2 | 87.7 | 1.6 | 29.6 | 4.2 |
| 0 2 −4 | 2.3375 | 38.48 | 2 | 140.5 | 3.9 | 36.8 | 6.5 |
| 0 3 −2 | 2.3312 | 38.59 | 2 | 110.7 | 2.4 | 31.1 | 4.6 |
| 1 3 −2 | 2.2497 | 40.05 | 2 | 58.0 | 0.6 | 25.6 | 2.9 |
| 0 1 6 | 2.1832 | 41.32 | 2 | 286.1 | 13.9 | 51.2 | 11.0 |
| 2 1 −2 | 2.1724 | 41.54 | 2 | 238.5 | 9.6 | 47.3 | 9.3 |
| 2 1 4 | 2.1665 | 41.66 | 2 | 204.2 | 7.0 | 45.3 | 8.5 |
| 1 −1 5 | 2.1558 | 41.87 | 2 | 145.5 | 3.5 | 53.6 | 11.8 |
| −1 2 4 | 2.1396 | 42.20 | 2 | 151.2 | 3.7 | 54.7 | 12.1 |
| 0 3 −3 | 2.1167 | 42.68 | 2 | 248.9 | 9.8 | 61.8 | 15.2 |
| −1 3 1 | 2.1121 | 42.78 | 2 | 265.1 | 11.1 | 63.6 | 16.0 |
| 1 3 5 | 2.1063 | 42.90 | 2 | 125.6 | 2.5 | 17.5 | 1.2 |
| 2 3 1 | 2.0999 | 43.04 | 2 | 164.5 | 4.2 | 43.7 | 7.5 |
| 1 4 2 | 2.0718 | 43.65 | 2 | 295.7 | 13.1 | 76.6 | 22.4 |
| 2 0 4 | 2.0590 | 43.94 | 2 | 359.4 | 19.1 | 47.2 | 8.4 |
| 0 2 6 | 2.0509 | 44.12 | 2 | 297.4 | 13.0 | 36.6 | 5.0 |
| 2 2 −2 | 2.0431 | 44.30 | 2 | 348.8 | 17.7 | 44.1 | 7.2 |
| 0 2 −5 | 2.0298 | 44.60 | 2 | 122.8 | 2.2 | 27.0 | 2.7 |
| 1 4 0 | 2.0276 | 44.66 | 2 | 70.2 | 0.7 | 28.9 | 3.1 |
| 1 4 3 | 2.0178 | 44.88 | 2 | 113.7 | 1.8 | 27.2 | 2.7 |
| 0 1 −6 | 2.0078 | 45.12 | 2 | 303.0 | 12.8 | 44.4 | 7.1 |
| −2 1 2 | 1.9974 | 45.37 | 2 | 361.2 | 18.0 | 55.9 | 11.1 |
| 2 3 4 | 1.9553 | 46.40 | 2 | 376.5 | 18.6 | 54.9 | 10.4 |
| 0 4 −1 | 1.9256 | 47.16 | 2 | 56.4 | 0.4 | 33.2 | 3.7 |
| 2 0 5 | 1.8874 | 48.17 | 2 | 116.3 | 1.6 | 27.6 | 2.5 |
| 1 −2 5 | 1.8536 | 49.11 | 2 | 337.0 | 13.1 | 29.9 | 2.8 |
| 2 −2 1 | 1.8472 | 49.29 | 2 | 396.4 | 17.9 | 89.9 | 25.0 |
| 1 3 −4 | 1.8373 | 49.58 | 2 | 400.5 | 18.1 | 96.6 | 28.6 |
| −1 3 4 | 1.8349 | 49.64 | 2 | 367.6 | 15.2 | 42.1 | 5.4 |
| 1 4 5 | 1.8066 | 50.48 | 2 | 398.8 | 17.2 | 88.5 | 23.3 |
| 2 4 1 | 1.8029 | 50.59 | 2 | 357.3 | 13.7 | 32.2 | 3.1 |
| 0 2 −6 | 1.7839 | 51.16 | 2 | 166.8 | 2.9 | 24.6 | 1.8 |
| 0 4 −3 | 1.7085 | 53.60 | 2 | 253.0 | 6.0 | 50.4 | 6.8 |
| −1 4 1 | 1.7058 | 53.69 | 2 | 233.9 | 5.1 | 39.0 | 4.1 |
| 1 −4 0 | 1.6994 | 53.91 | 2 | 136.8 | 1.7 | 45.2 | 5.4 |
| −1 4 2 | 1.6833 | 54.47 | 2 | 110.9 | 1.1 | 32.8 | 2.8 |
| 1 5 2 | 1.6786 | 54.63 | 2 | 224.4 | 4.6 | 34.1 | 3.0 |
| 1 5 1 | 1.6729 | 54.83 | 2 | 103.9 | 1.0 | 45.0 | 5.3 |
| 2 0 −5 | 1.6544 | 55.50 | 2 | 216.4 | 4.1 | 36.7 | 3.4 |
| −1 1 7 | 1.6443 | 55.87 | 2 | 42.2 | 0.2 | 42.9 | 4.6 |
| 2 1 −5 | 1.6413 | 55.98 | 2 | 42.2 | 0.2 | 43.4 | 4.7 |
| 1 5 0 | 1.6405 | 56.01 | 2 | 167.1 | 2.4 | 34.2 | 2.9 |
| 2 2 7 | 1.6383 | 56.09 | 2 | 233.6 | 4.6 | 21.5 | 1.2 |
| 2 1 7 | 1.6361 | 56.17 | 2 | 21.7 | 0.0 | 46.3 | 5.4 |
| 3 2 3 | 1.6325 | 56.31 | 2 | 211.3 | 3.8 | 15.5 | 0.6 |
| 3 1 3 | 1.6300 | 56.40 | 2 | 49.0 | 0.2 | 36.7 | 3.3 |
| 0 0 8 | 1.6242 | 56.62 | 2 | 129.8 | 1.4 | 32.7 | 2.6 |
| 3 2 0 | 1.6240 | 56.63 | 2 | 39.8 | 0.1 | 44.0 | 4.8 |
| 1 −4 2 | 1.6075 | 57.27 | 2 | 253.0 | 5.2 | 16.7 | 0.7 |
| 0 4 6 | 1.6059 | 57.33 | 2 | 242.9 | 4.8 | 38.1 | 3.5 |
| 1 1 −7 | 1.6039 | 57.41 | 2 | 333.1 | 9.0 | 72.6 | 12.8 |
| 1 0 8 | 1.6034 | 57.43 | 2 | 302.3 | 7.4 | 33.7 | 2.7 |
| 2 4 −2 | 1.6032 | 57.43 | 2 | 201.5 | 3.3 | 22.6 | 1.2 |
| −2 1 5 | 1.5995 | 57.58 | 2 | 248.4 | 5.0 | 25.0 | 1.5 |
| 0 5 0 | 1.5968 | 57.69 | 2 | 175.0 | 2.4 | 89.5 | 19.2 |
| 3 0 0 | 1.5938 | 57.80 | 2 | 311.9 | 7.7 | 70.1 | 11.8 |
| 0 4 −4 | 1.5875 | 58.05 | 2 | 97.6 | 0.8 | 33.4 | 2.7 |
| 1 5 −1 | 1.5858 | 58.12 | 2 | 273.2 | 5.9 | 18.8 | 0.8 |
| 0 5 3 | 1.5857 | 58.13 | 2 | 296.0 | 6.9 | 29.6 | 2.1 |
| 1 −3 5 | 1.5845 | 58.18 | 2 | 56.0 | 0.2 | 43.6 | 4.5 |
| 2 −3 1 | 1.5803 | 58.35 | 2 | 18.7 | 0.0 | 37.5 | 3.3 |
| 2 3 7 | 1.5754 | 58.55 | 2 | 265.8 | 5.5 | 78.2 | 14.3 |
| 3 3 3 | 1.5704 | 58.75 | 2 | 247.2 | 4.7 | 35.9 | 3.0 |
| 2 0 7 | 1.5695 | 58.79 | 2 | 237.4 | 4.3 | 33.4 | 2.6 |
| −1 4 4 | 1.5676 | 58.86 | 2 | 56.8 | 0.2 | 42.9 | 4.3 |
| −1 2 7 | 1.5666 | 58.91 | 2 | 333.6 | 8.5 | 54.7 | 7.0 |
| 2 2 −5 | 1.5646 | 58.99 | 2 | 288.7 | 6.3 | 64.1 | 9.5 |
| 3 0 3 | 1.5639 | 59.02 | 2 | 288.6 | 6.3 | 78.5 | 14.3 |
| 1 3 8 | 1.5522 | 59.50 | 2 | 342.3 | 8.7 | 66.6 | 10.2 |
| 1 5 5 | 1.5453 | 59.80 | 2 | 15.0 | 0.0 | 36.9 | 3.1 |
| 3 3 0 | 1.5450 | 59.81 | 2 | 310.7 | 7.1 | 56.1 | 7.1 |
| 2 5 1 | 1.5432 | 59.89 | 2 | 68.9 | 0.3 | 40.5 | 3.7 |
| 3 −1 0 | 1.4941 | 62.07 | 2 | 25.3 | 0.0 | 39.0 | 3.3 |
| 2 4 7 | 1.4670 | 63.35 | 2 | 43.8 | 0.1 | 37.7 | 3.0 |
| 0 1 9 | 1.4637 | 63.51 | 2 | 348.3 | 7.8 | 117.7 | 28.8 |
| 2 −1 7 | 1.4591 | 63.73 | 2 | 171.1 | 1.9 | 54.2 | 6.1 |
| 3 1 −3 | 1.4561 | 63.88 | 2 | 368.7 | 8.7 | 120.7 | 30.0 |
| −1 3 7 | 1.4487 | 64.24 | 2 | 91.1 | 0.5 | 38.5 | 3.0 |
| 3 2 6 | 1.4465 | 64.35 | 2 | 345.1 | 7.5 | 112.5 | 25.8 |
| 3 0 −3 | 1.4358 | 64.89 | 2 | 63.7 | 0.2 | 35.4 | 2.5 |
| 3 1 6 | 1.4305 | 65.16 | 2 | 92.9 | 0.5 | 41.6 | 3.5 |
| 3 4 0 | 1.4284 | 65.27 | 2 | 123.5 | 0.9 | 50.1 | 5.0 |
| 2 −3 4 | 1.4248 | 65.45 | 2 | 218.3 | 2.9 | 49.9 | 4.9 |
| 0 5 6 | 1.4005 | 66.73 | 2 | 179.5 | 1.9 | 37.4 | 2.7 |
| 2 5 −2 | 1.3991 | 66.81 | 2 | 214.5 | 2.7 | 43.9 | 3.7 |
| 0 1 −9 | 1.3812 | 67.79 | 2 | 50.2 | 0.1 | 43.2 | 3.5 |
| 1 −2 8 | 1.3756 | 68.11 | 2 | 149.2 | 1.2 | 37.9 | 2.7 |
| −2 3 5 | 1.3659 | 68.66 | 2 | 205.2 | 2.3 | 55.3 | 5.7 |
| 3 3 −3 | 1.3620 | 68.88 | 2 | 69.7 | 0.3 | 39.4 | 2.9 |
| 1 −1 9 | 1.3574 | 69.15 | 2 | 119.3 | 0.8 | 47.9 | 4.2 |
| −2 4 2 | 1.3557 | 69.25 | 2 | 259.3 | 3.6 | 54.7 | 5.5 |
| 1 −3 7 | 1.3470 | 69.76 | 2 | 115.6 | 0.7 | 36.7 | 2.5 |

### Limits

As a test, six supercells were drawn from the harmonic phonons' own distribution of displacements, with zero-point motion. This is the rms force that the harmonic constants miss in them, as a share of the whole, at the first of 100, 300 and 600 K where it passes 40%. The test's supercell is smaller than the phonons', and has harmonic constants of its own. A large share need not shift an element's mean frequency much.

| T (K) | All atoms of S98 | B | O | Sn | Pb |
| --- | --- | --- | --- | --- | --- |
| 300 | 40% | 29% | 46% | 36% | 41% |
| 600 | 61% | 42% | 69% | 49% | 52% |

Texture, absorption, anomalous scattering and diffuse scattering are left out. No thermal expansion could be calculated for S98, so its cell is the static one, and a warm sample's lines would shift. Neutrons are strongly absorbed by natural B, and that absorption is left out. With the force constants interpolated between the supercell's own wave vectors, S98 has imaginary modes down to 0.16i THz, which are left out of any sum that meets them. At q = (0, 1/8, 1/8) in the conventional cell's reciprocal axes, interpolation gives 0.16i THz, and a supercell that holds that wave vector gives 0.17 THz. So that mode is an artefact of the interpolation. In S98 61% of the rms force at 600 K isn't harmonic, so its values at that temperature and above are rough. For O in S98 46% of the rms force isn't harmonic at 300 K, so that element's motion is rough from there. No separate long-range electric term is added to the phonons, so the splitting of longitudinal from transverse optical modes is missing at Γ and rough near it.

## Local structure and the atoms' vibrations of polymorph S98

The phonons here are calculated in the learned interatomic potential that was used for the structure search.

Total scattering and X-ray absorption fine structure see distances between atoms, blurred by vibration. Neighbours tend to move together, so the blur is less than their separate motions would give. For two atoms joined by the unit vector d, the mean square relative displacement is σ² = d·U₁·d + d·U₂·d − 2⟨(d·u₁)(d·u₂)⟩, where U is an atom's own mean square displacement and the last term is summed over all the phonons with their phases.

### Polymorph S98

The phonons are the learned potential's, from a supercell of 2508 atoms and a mesh of 14×8×4 wave vectors. Distances are those of its static structure, with no thermal expansion.

#### Near contacts

Each row is a set of contacts that symmetry makes equal, in the first shell of its two elements. Two elements are listed if their shortest distance is within 1.25 times the larger of their nearest-neighbour distances. A shell ends at the widest gap in their distances that begins within 1.35 times the shortest. σ² is in Å². The last column is the share of the two atoms' separate motion at 300 K that their moving together removes.

| Pair | Length (Å) | In the primitive cell | σ² at 20 K | σ² at 100 K | σ² at 200 K | σ² at 300 K | σ² at 450 K | σ² at 600 K | Correlation |
| --- | --- | --- | --- | --- | --- | --- | --- | --- | --- |
| B–O | 1.352 | 1 | 0.0021 | 0.0021 | 0.0021 | 0.0021 | 0.0022 | 0.0024 | 90% |
| B–O | 1.355 | 1 | 0.0021 | 0.0021 | 0.0021 | 0.0021 | 0.0022 | 0.0024 | 91% |
| B–O | 1.366 | 1 | 0.0021 | 0.0022 | 0.0022 | 0.0022 | 0.0024 | 0.0026 | 90% |
| B–O | 1.371 | 1 | 0.0022 | 0.0022 | 0.0022 | 0.0023 | 0.0024 | 0.0026 | 93% |
| B–O | 1.371 | 1 | 0.0022 | 0.0022 | 0.0022 | 0.0023 | 0.0024 | 0.0026 | 90% |
| B–O | 1.372 | 1 | 0.0022 | 0.0022 | 0.0023 | 0.0023 | 0.0025 | 0.0027 | 92% |
| B–O | 1.372 | 1 | 0.0022 | 0.0022 | 0.0022 | 0.0023 | 0.0024 | 0.0026 | 92% |
| B–O | 1.373 | 1 | 0.0022 | 0.0022 | 0.0022 | 0.0023 | 0.0024 | 0.0027 | 90% |
| B–O | 1.375 | 1 | 0.0022 | 0.0022 | 0.0022 | 0.0023 | 0.0024 | 0.0026 | 94% |
| B–O | 1.376 | 1 | 0.0022 | 0.0022 | 0.0022 | 0.0023 | 0.0024 | 0.0026 | 90% |
| B–O | 1.376 | 1 | 0.0022 | 0.0022 | 0.0023 | 0.0023 | 0.0024 | 0.0027 | 90% |
| B–O | 1.377 | 1 | 0.0022 | 0.0023 | 0.0023 | 0.0024 | 0.0025 | 0.0028 | 91% |
| B–O | 1.378 | 1 | 0.0022 | 0.0023 | 0.0023 | 0.0024 | 0.0026 | 0.0028 | 87% |
| B–O | 1.381 | 1 | 0.0022 | 0.0023 | 0.0023 | 0.0023 | 0.0025 | 0.0027 | 91% |
| B–O | 1.382 | 1 | 0.0022 | 0.0023 | 0.0023 | 0.0023 | 0.0025 | 0.0027 | 93% |
| B–O | 1.392 | 1 | 0.0023 | 0.0023 | 0.0024 | 0.0024 | 0.0026 | 0.0028 | 91% |
| B–O | 1.396 | 1 | 0.0023 | 0.0023 | 0.0023 | 0.0024 | 0.0025 | 0.0028 | 89% |
| B–O | 1.397 | 1 | 0.0023 | 0.0023 | 0.0023 | 0.0024 | 0.0025 | 0.0028 | 89% |
| Sn–O | 2.046 | 1 | 0.0024 | 0.0025 | 0.0027 | 0.0032 | 0.0041 | 0.0051 | 88% |
| Sn–O | 2.055 | 1 | 0.0025 | 0.0025 | 0.0028 | 0.0032 | 0.0042 | 0.0052 | 88% |
| Sn–O | 2.056 | 1 | 0.0022 | 0.0023 | 0.0027 | 0.0032 | 0.0041 | 0.0052 | 95% |
| Sn–O | 2.062 | 1 | 0.0025 | 0.0027 | 0.0033 | 0.0041 | 0.0055 | 0.0070 | 94% |
| Sn–O | 2.064 | 1 | 0.0023 | 0.0024 | 0.0028 | 0.0033 | 0.0043 | 0.0054 | 92% |
| Sn–O | 2.066 | 1 | 0.0024 | 0.0026 | 0.0030 | 0.0036 | 0.0048 | 0.0061 | 92% |
| Sn–O | 2.072 | 1 | 0.0024 | 0.0025 | 0.0029 | 0.0036 | 0.0047 | 0.0059 | 92% |
| Sn–O | 2.085 | 1 | 0.0025 | 0.0026 | 0.0031 | 0.0038 | 0.0050 | 0.0063 | 90% |
| Sn–O | 2.085 | 1 | 0.0025 | 0.0026 | 0.0030 | 0.0036 | 0.0048 | 0.0060 | 90% |
| Sn–O | 2.091 | 1 | 0.0026 | 0.0027 | 0.0031 | 0.0038 | 0.0050 | 0.0063 | 91% |
| Sn–O | 2.093 | 1 | 0.0027 | 0.0028 | 0.0033 | 0.0040 | 0.0054 | 0.0068 | 92% |
| Sn–O | 2.096 | 1 | 0.0026 | 0.0027 | 0.0033 | 0.0040 | 0.0054 | 0.0069 | 87% |
| Pb–O | 2.188 | 1 | 0.0026 | 0.0028 | 0.0034 | 0.0043 | 0.0058 | 0.0075 | 91% |
| Pb–O | 2.203 | 1 | 0.0027 | 0.0029 | 0.0035 | 0.0044 | 0.0060 | 0.0076 | 93% |
| Pb–O | 2.215 | 1 | 0.0027 | 0.0029 | 0.0035 | 0.0044 | 0.0059 | 0.0075 | 92% |
| Pb–O | 2.217 | 1 | 0.0027 | 0.0029 | 0.0036 | 0.0046 | 0.0062 | 0.0079 | 89% |
| Pb–O | 2.234 | 1 | 0.0029 | 0.0031 | 0.0038 | 0.0048 | 0.0066 | 0.0085 | 87% |
| Pb–O | 2.280 | 1 | 0.0032 | 0.0037 | 0.0049 | 0.0064 | 0.0090 | 0.0116 | 84% |
| Pb–O | 2.341 | 1 | 0.0033 | 0.0039 | 0.0053 | 0.0070 | 0.0099 | 0.0128 | 77% |
| Pb–O | 2.363 | 1 | 0.0035 | 0.0050 | 0.0077 | 0.0107 | 0.0153 | 0.0201 | 84% |
| Pb–O | 2.390 | 1 | 0.0036 | 0.0046 | 0.0067 | 0.0092 | 0.0131 | 0.0171 | 73% |
| Pb–O | 2.424 | 1 | 0.0041 | 0.0064 | 0.0102 | 0.0145 | 0.0210 | 0.0277 | 72% |
| Pb–O | 2.477 | 1 | 0.0049 | 0.0074 | 0.0120 | 0.0170 | 0.0247 | 0.0327 | 53% |
| Pb–O | 2.488 | 1 | 0.0049 | 0.0080 | 0.0134 | 0.0191 | 0.0280 | 0.0370 | 69% |
| Pb–O | 2.497 | 1 | 0.0043 | 0.0065 | 0.0105 | 0.0148 | 0.0216 | 0.0284 | 68% |
| Pb–O | 2.503 | 1 | 0.0042 | 0.0061 | 0.0097 | 0.0137 | 0.0198 | 0.0261 | 74% |
| Pb–O | 2.515 | 1 | 0.0049 | 0.0077 | 0.0127 | 0.0181 | 0.0265 | 0.0350 | 74% |
| Pb–O | 2.532 | 1 | 0.0047 | 0.0069 | 0.0111 | 0.0156 | 0.0228 | 0.0301 | 59% |
| Pb–O | 2.539 | 1 | 0.0048 | 0.0081 | 0.0135 | 0.0193 | 0.0282 | 0.0373 | 63% |
| Pb–O | 2.608 | 1 | 0.0050 | 0.0073 | 0.0118 | 0.0168 | 0.0245 | 0.0323 | 56% |
| Pb–O | 2.625 | 1 | 0.0050 | 0.0083 | 0.0139 | 0.0199 | 0.0292 | 0.0386 | 65% |
| Pb–O | 2.629 | 1 | 0.0051 | 0.0096 | 0.0167 | 0.0241 | 0.0355 | 0.0471 | 53% |
| Pb–O | 2.688 | 1 | 0.0061 | 0.0104 | 0.0179 | 0.0259 | 0.0382 | 0.0506 | 38% |
| Pb–O | 2.782 | 1 | 0.0052 | 0.0085 | 0.0142 | 0.0203 | 0.0298 | 0.0393 | 50% |
| Pb–O | 2.825 | 1 | 0.0081 | 0.0186 | 0.0342 | 0.0503 | 0.0748 | 0.0994 | 61% |
| Pb–O | 2.867 | 1 | 0.0069 | 0.0105 | 0.0178 | 0.0257 | 0.0378 | 0.0501 | 48% |

Where a shell is narrow, a measurement sees its thermal σ² and the static variance of its lengths added together. By kind, and split at any gap of over 0.2 Å, these are:

| Pair | Contacts in the primitive cell | Mean length (Å) | Static variance (Å²) | Thermal σ² at 20 K (Å²) | At 300 K | Range of lengths (Å) | Range of σ² at 300 K |
| --- | --- | --- | --- | --- | --- | --- | --- |
| B–O | 18 | 1.376 | 0.0001 | 0.0022 | 0.0023 | 1.352 to 1.397 | 0.0021 to 0.0024 |
| Sn–O | 12 | 2.073 | 0.0003 | 0.0025 | 0.0036 | 2.046 to 2.096 | 0.0032 to 0.0041 |
| Pb–O | 24 | 2.476 | 0.0382 | 0.0044 | 0.0155 | 2.188 to 2.867 | 0.0043 to 0.0503 |

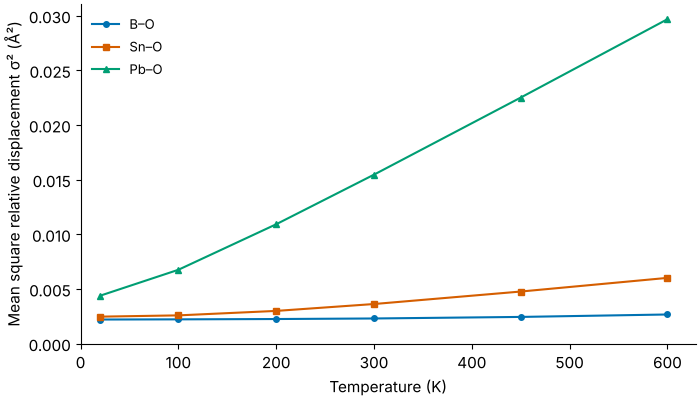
The mean σ² of each kind of near contact in S98. A stiff bond has a small value that rises slowly.

#### Pair distribution

Every pair within 13.5 Å adds a Gaussian of variance σ² at its distance. With ρᵢⱼ(r) the pairs of two elements per Å and per atom, each counted from both of its atoms, ρ the atoms per Å³ and w an element's weight, G(r) = Σ wᵢ·wⱼ·ρᵢⱼ(r)/(⟨w⟩²·r) − 4πr·ρ. Here ρ = 1/16.136. For X-rays w is taken as the atomic number, and for neutrons it is the natural element's scattering length in pymatgen's table. At 300 K, in 1/Å²:

| r (Å) | X-rays | neutrons |
| --- | --- | --- |
| 1.20 | −0.93 | −0.93 |
| 1.30 | −0.86 | 0.61 |
| 1.40 | −0.70 | 3.20 |
| 1.50 | −1.15 | −0.97 |
| 1.60 | −1.25 | −1.25 |
| 1.70 | −1.32 | −1.32 |
| 1.80 | −1.40 | −1.40 |
| 1.90 | −1.45 | −1.44 |
| 2.00 | −0.70 | −0.46 |
| 2.10 | 0.07 | 0.52 |
| 2.20 | −0.34 | −0.04 |
| 2.30 | −0.52 | 0.63 |
| 2.40 | −0.51 | 1.68 |
| 2.50 | −0.83 | −0.21 |
| 2.60 | −1.14 | −0.88 |
| 2.70 | −1.47 | −1.27 |
| 2.80 | −1.68 | −1.27 |
| 2.90 | −1.69 | −0.80 |
| 3.00 | −1.51 | −0.10 |
| 3.10 | −1.15 | 0.55 |
| 3.20 | −0.76 | 0.86 |
| 3.30 | −0.59 | 0.82 |
| 3.40 | −0.62 | 0.68 |
| 3.50 | −0.57 | 0.54 |
| 3.60 | −0.37 | 0.39 |
| 3.70 | 0.12 | 0.17 |
| 3.80 | 1.41 | −0.26 |
| 3.90 | 3.57 | −0.36 |
| 4.00 | 5.08 | −0.18 |
| 4.10 | 4.07 | −0.13 |
| 4.20 | 1.49 | −0.09 |
| 4.30 | −0.32 | 0.15 |
| 4.40 | −1.01 | 0.25 |
| 4.50 | −1.21 | 0.03 |
| 4.60 | −1.05 | −0.12 |
| 4.70 | −0.40 | −0.02 |
| 4.80 | 0.78 | 0.42 |
| 4.90 | 2.05 | 1.15 |
| 5.00 | 2.59 | 1.56 |
| 5.10 | 2.05 | 1.17 |
| 5.20 | 0.89 | 0.30 |
| 5.30 | −0.31 | −0.44 |
| 5.40 | −1.21 | −0.82 |
| 5.50 | −1.76 | −0.88 |
| 5.60 | −1.99 | −0.73 |
| 5.70 | −2.02 | −0.53 |
| 5.80 | −1.88 | −0.37 |
| 5.90 | −1.61 | −0.28 |
| 6.00 | −1.24 | −0.31 |
| 6.10 | −0.75 | −0.40 |
| 6.20 | −0.03 | −0.35 |
| 6.30 | 0.81 | −0.12 |
| 6.40 | 1.27 | −0.02 |
| 6.50 | 0.86 | −0.26 |
| 6.60 | −0.22 | −0.61 |
| 6.70 | −1.24 | −0.80 |
| 6.80 | −1.65 | −0.72 |
| 6.90 | −1.39 | −0.43 |
| 7.00 | −0.79 | −0.05 |
| 7.10 | −0.18 | 0.29 |
| 7.20 | 0.26 | 0.46 |
| 7.30 | 0.49 | 0.44 |
| 7.40 | 0.55 | 0.31 |
| 7.50 | 0.42 | 0.22 |
| 7.60 | 0.16 | 0.25 |
| 7.70 | 0.04 | 0.38 |
| 7.80 | 0.37 | 0.50 |
| 7.90 | 1.18 | 0.55 |
| 8.00 | 2.05 | 0.46 |

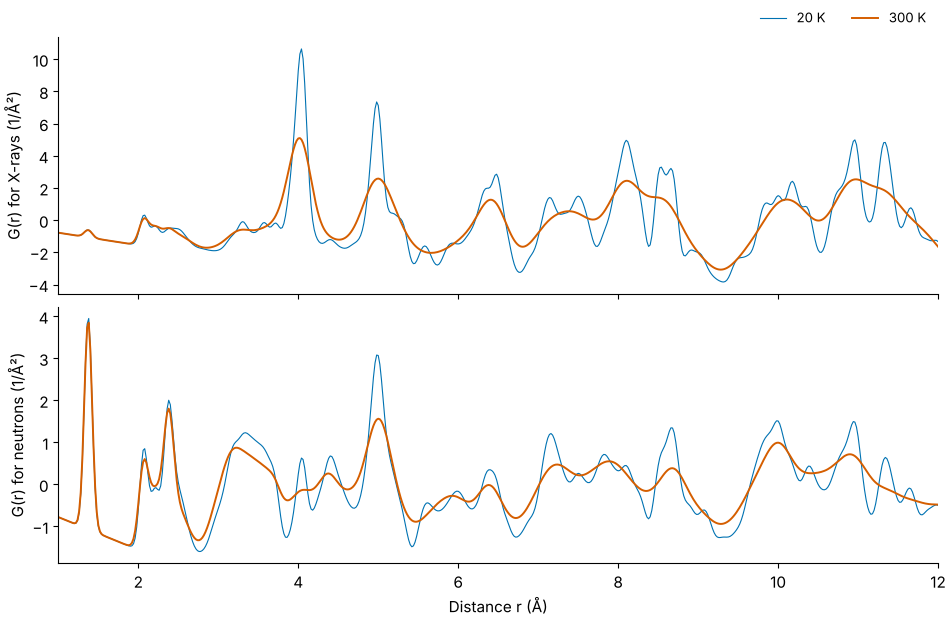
The reduced pair distribution function of S98 at 20 and 300 K, weighted for X-rays and for neutrons. The peaks' widths come from harmonic vibration alone, with no instrument's blur.

#### Kinetic energies and isotopes

An atom's kinetic energy K is half of its share of every mode's energy, and its mean force constant is its mass times its mean square angular frequency. K exceeds the classical 3kT/2 by an amount that, when hot, goes as the force constant over the mass, so among one element's sites the stiffest draws the heavy isotopes most. Modes too soft to count elsewhere are given their classical energy here. For a nominal isotope one unit heavier than the element's mean mass m, whether or not it has one, ln β = (K/kT − 3/2)/(m + 1), to first order in the mass. For the first site below at 300 K that is (88.229/25.852 − 1.5)/(10.81 + 1) = 161.97×10⁻³. Between two phases at equilibrium the difference of their 1000 ln β is the vibrational part of the fractionation, per thousand. In the heaviest elements the nucleus's size matters more.

| Element | Atoms | Nearest neighbour (Å) | K at 20 K (meV) | K at 300 K | K at 600 K | Force constant (N/m) | 1000 ln β at 300 K | At 600 K |
| --- | --- | --- | --- | --- | --- | --- | --- | --- |
| B | 1 | 1.375 | 82.325 | 88.229 | 108.807 | 601 | 161.97 | 51.18 |
| B | 1 | 1.373 | 82.841 | 88.692 | 109.154 | 609 | 163.49 | 51.75 |
| B | 1 | 1.371 | 81.604 | 87.563 | 108.308 | 591 | 159.79 | 50.36 |
| B | 1 | 1.352 | 84.082 | 89.906 | 110.159 | 632 | 167.46 | 53.39 |
| B | 1 | 1.371 | 82.583 | 88.584 | 109.099 | 608 | 163.13 | 51.66 |
| B | 1 | 1.355 | 83.600 | 89.487 | 109.824 | 625 | 166.09 | 52.84 |
| O | 1 | 1.375 | 41.844 | 57.416 | 88.512 | 300 | 42.41 | 12.46 |
| O | 1 | 1.378 | 42.338 | 57.650 | 88.624 | 302 | 42.94 | 12.59 |
| O | 1 | 1.371 | 41.957 | 57.434 | 88.540 | 301 | 42.45 | 12.50 |
| O | 1 | 1.377 | 42.149 | 57.397 | 88.476 | 298 | 42.37 | 12.42 |
| O | 1 | 1.372 | 43.522 | 57.954 | 88.791 | 307 | 43.64 | 12.78 |
| O | 1 | 1.355 | 42.221 | 58.421 | 89.340 | 327 | 44.70 | 13.41 |
| O | 1 | 1.392 | 41.610 | 56.523 | 87.818 | 278 | 40.38 | 11.68 |
| O | 1 | 1.366 | 43.924 | 58.371 | 89.090 | 316 | 44.58 | 13.12 |
| O | 1 | 1.371 | 41.801 | 57.527 | 88.589 | 302 | 42.66 | 12.55 |
| O | 1 | 1.381 | 40.591 | 56.694 | 88.042 | 286 | 40.77 | 11.93 |
| O | 1 | 1.376 | 43.324 | 58.215 | 88.957 | 312 | 44.23 | 12.97 |
| O | 1 | 1.373 | 42.668 | 57.867 | 88.784 | 307 | 43.44 | 12.77 |
| O | 1 | 1.372 | 41.966 | 57.390 | 88.472 | 298 | 42.35 | 12.42 |
| O | 1 | 1.396 | 49.624 | 64.107 | 92.983 | 430 | 57.64 | 17.55 |
| O | 1 | 1.376 | 42.509 | 57.274 | 88.358 | 295 | 42.09 | 12.29 |
| O | 1 | 1.382 | 42.869 | 57.621 | 88.535 | 299 | 42.88 | 12.49 |
| O | 1 | 1.352 | 42.788 | 58.652 | 89.471 | 331 | 45.22 | 13.56 |
| O | 1 | 2.046 | 35.556 | 50.593 | 83.859 | 164 | 26.89 | 7.17 |
| Sn | 1 | 2.056 | 12.480 | 41.069 | 78.753 | 229 | 0.74 | 0.19 |
| Sn | 1 | 2.072 | 12.600 | 40.915 | 78.667 | 212 | 0.69 | 0.18 |
| Sn | 1 | 2.055 | 12.943 | 41.117 | 78.776 | 233 | 0.76 | 0.20 |
| Sn | 1 | 2.046 | 12.990 | 41.146 | 78.792 | 237 | 0.77 | 0.20 |
| Pb | 1 | 2.341 | 7.135 | 39.354 | 77.851 | 98 | 0.11 | 0.03 |
| Pb | 1 | 2.188 | 8.191 | 39.756 | 78.061 | 168 | 0.18 | 0.05 |
| Pb | 1 | 2.363 | 7.475 | 39.394 | 77.871 | 104 | 0.11 | 0.03 |
| Pb | 1 | 2.215 | 8.228 | 39.752 | 78.058 | 167 | 0.18 | 0.05 |
| Pb | 1 | 2.390 | 6.886 | 39.291 | 77.818 | 87 | 0.10 | 0.02 |

### Limits

As a test, six supercells were drawn from the harmonic phonons' own distribution of displacements, with zero-point motion. This is the rms force that the harmonic constants miss in them, as a share of the whole, at the first of 100, 300 and 600 K where it passes 40%. The test's supercell is smaller than the phonons', and has harmonic constants of its own. A large share need not shift an element's mean frequency much.

| T (K) | All atoms of S98 | B | O | Sn | Pb |
| --- | --- | --- | --- | --- | --- |
| 300 | 40% | 29% | 46% | 36% | 41% |
| 600 | 61% | 42% | 69% | 49% | 52% |

The motion is harmonic, so the peaks are symmetric. These values have no error bar of their own. With the force constants interpolated between the supercell's own wave vectors, S98 has imaginary modes down to 0.16i THz, which are left out of any sum that meets them. At q = (0, 1/8, 1/8) in the conventional cell's reciprocal axes, interpolation gives 0.16i THz, and a supercell that holds that wave vector gives 0.17 THz. So that mode is an artefact of the interpolation. In S98 61% of the rms force at 600 K isn't harmonic, so its values at that temperature and above are rough. For O in S98 46% of the rms force isn't harmonic at 300 K, so that element's motion is rough from there. No separate long-range electric term is added to the phonons, so the splitting of longitudinal from transverse optical modes is missing at Γ and rough near it. Neutrons are strongly absorbed by natural B, and that absorption is left out.

## Optical properties of Sn4B6Pb5O18 in polymorph S98

It is one ordered structure, in space group P1.

#### Set-up

The cell has 33 atoms, and these vectors in Å, which fix the axes x, y and z and all fractional coordinates: a₁ = (5.0147, 0.0114, -0.0076); a₂ = (2.2848, 8.1005, 0.0203); a₃ = (2.4259, 2.1457, 12.9960). The ground state is that of r²SCAN+rVV10 in VASP, at 600 eV on a 4×2×2 mesh, with 262 valence electrons.

```
       N       E                     dE             d eps       ncg     rms          rms(c)
DAV:   1    -0.586177958318E+03   -0.58618E+03   -0.70207E+00  7080   0.317E+01    0.235E+00
DAV:   2    -0.586224927564E+03   -0.46969E-01   -0.74052E-01  7704   0.820E+00    0.127E+00
DAV:   3    -0.586240975200E+03   -0.16048E-01   -0.15164E-01  7728   0.486E+00    0.451E-01
DAV:   4    -0.586245714464E+03   -0.47393E-02   -0.31743E-02  7720   0.167E+00    0.345E-01
DAV:   5    -0.586246331769E+03   -0.61731E-03   -0.62828E-03  7728   0.755E-01    0.215E-01
DAV:   6    -0.586246099177E+03    0.23259E-03   -0.33900E-03  7568   0.721E-01    0.497E-02
DAV:   7    -0.586246114783E+03   -0.15606E-04   -0.70175E-04  7112   0.297E-01    0.214E-02
DAV:   8    -0.586246038942E+03    0.75841E-04   -0.20616E-04  5040   0.135E-01    0.132E-02
DAV:   9    -0.586246027074E+03    0.11868E-04   -0.61254E-05  4272   0.861E-02    0.367E-03
DAV:  10    -0.586246005635E+03    0.21439E-04   -0.19942E-05  3576   0.654E-02    0.166E-03
DAV:  11    -0.586246007112E+03   -0.14766E-05   -0.68436E-06  3128   0.513E-02
   1 F= -.58624601E+03 E0= -.58624601E+03  d E =-.107019E-47
```

Its density was then held while many empty bands were found on other meshes. ε₂ is the sum of the squared dipoles of all the vertical transitions at each energy, integrated by tetrahedra, and ε₁ follows from it by the Kramers–Kronig relation. This treats electrons and holes as independent, so it has no excitons, no local fields and no transitions that need a phonon. These are the optical run's main settings.

```
ENCUT = 600
NBANDS = 288
ISMEAR = -5
SIGMA = 0.03
METAGGA = R2SCAN
LUSE_VDW = True
BPARAM = 11.95
CPARAM = 0.0093
ICHARG = 11
LOPTICS = True
OMEGAMAX = 120
NEDOS = 12001
CSHIFT = 1e-06
```

#### Convergence

On the 4×3×1 mesh VASP's real part begins with the static tensor:

```
  frequency dependent      REAL DIELECTRIC FUNCTION (independent particle, no local field effects) density-density
     E(ev)        X           Y           Z          XY          YZ          ZX
    0.000000    4.459792    3.948114    4.766128    0.041816    0.078682   -0.060666
```

On the 6×4×2 mesh VASP's real part begins with the static tensor:

```
  frequency dependent      REAL DIELECTRIC FUNCTION (independent particle, no local field effects) density-density
     E(ev)        X           Y           Z          XY          YZ          ZX
    0.000000    4.446874    3.939325    4.744676    0.045879    0.083801   -0.055056
```

| Mesh | Distinct points | Bands | Complete to (eV) | Least direct gap (eV) | ε₁(0) along x | Along y | Along z | Mean |
| --- | --- | --- | --- | --- | --- | --- | --- | --- |
| 4×3×1 | 7 | 288 | 23.84 | 2.721 | 4.460 | 3.948 | 4.766 | 4.391 |
| 6×4×2 | 28 | 288 | 23.69 | 2.697 | 4.447 | 3.939 | 4.745 | 4.377 |

A run is complete up to its top band's lowest level, measured from the valence top. VASP rounds the number of bands up to suit its processors, so two meshes can have unlike numbers. The finer mesh is the one used from here on. As a check, the static limit was also summed directly from the dipoles at the mesh's points, as ε = 1 + (8π e²/V) Σ w r²/ΔE, where r² is the squared dipole as a mean over x, y and z, with e² = 14.400 eV Å, V = 527.47 Å³ and w each point's weight with its spins. That gives 4.380, against 4.377 from VASP. Up to 21 eV, where both runs are complete, this sum is 4.235 on the coarser mesh and 4.230 on the finer. The table shows how this sum and the oscillator strengths build up with the transitions' energy.

| Up to (eV) | ε₁(0) so far | Electrons' worth of strength |
| --- | --- | --- |
| 3 | 1.068 | 0.22 |
| 4 | 1.561 | 2.59 |
| 5 | 2.015 | 6.18 |
| 6 | 2.503 | 11.79 |
| 7 | 2.871 | 17.72 |
| 8 | 3.197 | 24.71 |
| 9 | 3.433 | 31.17 |
| 10 | 3.595 | 36.75 |
| 12 | 3.795 | 45.90 |
| 14 | 3.943 | 55.44 |
| 16 | 4.050 | 64.60 |
| 18 | 4.134 | 73.87 |
| 20 | 4.202 | 83.19 |
| 22 | 4.256 | 92.36 |
| 24 | 4.293 | 99.64 |
| 26 | 4.315 | 104.98 |
| 28 | 4.328 | 108.63 |
| 30 | 4.337 | 111.46 |
| all | 4.380 | 133.30 |

A complete set of bands would give about the cell's 262 electrons, so 129 are missing, all in transitions above 23.69 eV. One electron's strength at the energy ΔE adds (4π e² ħ²/mV)/ΔE² = 2.61 eV²/ΔE² to the static permittivity. So the permittivity here is too low, by at most 129 × 2.61/23.69² = 0.60, and by less as far as those transitions lie higher.

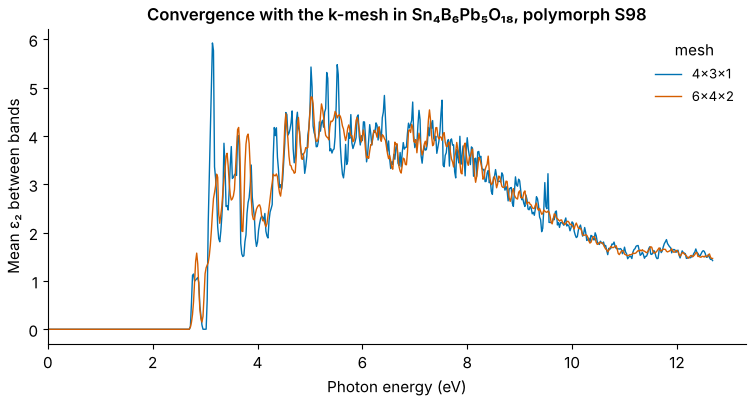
The mean ε₂ of transitions between bands on each k-mesh, as calculated, with no shift and no further smoothing.

#### The gap

The band edges were sought on the finer mesh and in a further run at the held density, at Γ and at the band edges' own points. These are VASP's levels in eV round the gap, where the edges and the least direct gap lie.

```
 k-point    11 :       0.0000    0.5000    0.0000
  band No.  band energies     occupation
    130       1.6879      2.00000
    131       2.4631      2.00000
    132       5.2116      0.00000
    133       5.6475      0.00000
 k-point    28 :       0.5000    0.5000    0.5000
  band No.  band energies     occupation
    130       1.3877      2.00000
    131       1.8384      2.00000
    132       4.5827      0.00000
    133       4.9868      0.00000
 k-point     1 :      -0.1667    0.2500    0.0000
  band No.  band energies     occupation
    130       1.7291      2.00000
    131       2.2443      2.00000
    132       4.9409      0.00000
    133       5.3971      0.00000
```

So r²SCAN+rVV10 has the valence top at (0, 0.5, 0) and the conduction bottom at (0.5, 0.5, 0.5), and its gap is 4.5827 − 2.4631 = 2.120 eV. The least direct gap is 2.697 eV, at (-0.167, 0.25, 0).

A semilocal functional tends to make gaps too narrow, so the levels were calculated again in the hybrid HSE06. A gap needs fewer k-points than a spectrum does. It was run at 500 eV on a 4×2×2 mesh, with the band edges' own points added at no weight where the mesh lacks them. r²SCAN was run first with the same settings and no rVV10, to give the starting orbitals and a gap to compare with.

```
 k-point     4 :       0.0000    0.5000    0.0000
  band No.  band energies     occupation
    130       1.7061      2.00000
    131       2.4778      2.00000
    132       5.2760      0.00000
    133       5.7068      0.00000
 k-point    12 :       0.5000    0.5000    0.5000
  band No.  band energies     occupation
    130       1.4125      2.00000
    131       1.8577      2.00000
    132       4.6713      0.00000
    133       5.0657      0.00000
```

Its gap is 4.6713 − 2.4778 = 2.193 eV, and its least direct gap among these few points 2.798 eV. The hybrid then took these settings and cycles.

```
ENCUT = 500
NBANDS = 152
GGA = PE
LHFCALC = True
HFSCREEN = 0.20787
PRECFOCK = Fast
```

```
       N       E                     dE             d eps       ncg     rms          rms(c)
DAV:   1    -0.271005202485E+03   -0.27101E+03   -0.14539E+01  7280   0.417E+01    0.300E+00
DAV:   2    -0.271077043899E+03   -0.71841E-01   -0.20519E+00  8512   0.153E+01    0.247E+00
DAV:   3    -0.270964799030E+03    0.11224E+00   -0.21020E-01  7688   0.589E+00    0.162E+00
DAV:   4    -0.270923689936E+03    0.41109E-01   -0.91628E-02  7264   0.349E+00    0.107E+00
DAV:   5    -0.270909331300E+03    0.14359E-01   -0.33937E-02  6448   0.194E+00    0.709E-01
DAV:   6    -0.270904093268E+03    0.52380E-02   -0.12847E-02  5632   0.114E+00    0.480E-01
DAV:   7    -0.270902149491E+03    0.19438E-02   -0.53232E-03  4944   0.772E-01    0.332E-01
DAV:   8    -0.270901368637E+03    0.78085E-03   -0.17610E-03  3608   0.512E-01    0.236E-01
DAV:   9    -0.270901008109E+03    0.36053E-03   -0.69565E-04  2800   0.441E-01    0.171E-01
DAV:  10    -0.270900855561E+03    0.15255E-03   -0.62360E-04  2800   0.426E-01
   1 F= -.27090086E+03 E0= -.27090086E+03  d E =-.378331E-48
```

These are its levels at every point that was run.

```
 k-point     1 :       0.0000    0.0000    0.0000
  band No.  band energies     occupation
    130       1.2453      2.00000
    131       1.7856      2.00000
    132       5.2763      0.00000
    133       5.8857      0.00000
 k-point     2 :       0.2500    0.0000    0.0000
  band No.  band energies     occupation
    130       1.3579      2.00000
    131       1.6451      2.00000
    132       4.9849      0.00000
    133       5.5734      0.00000
 k-point     3 :       0.5000    0.0000    0.0000
  band No.  band energies     occupation
    130       1.0749      2.00000
    131       1.4679      2.00000
    132       5.0053      0.00000
    133       5.1336      0.00000
 k-point     4 :       0.0000    0.5000    0.0000
  band No.  band energies     occupation
    130       1.2830      2.00000
    131       2.1385      2.00000
    132       5.4358      0.00000
    133       5.8803      0.00000
 k-point     5 :       0.2500    0.5000    0.0000
  band No.  band energies     occupation
    130       1.3370      2.00000
    131       1.7343      2.00000
    132       5.0637      0.00000
    133       5.4129      0.00000
 k-point     6 :       0.5000    0.5000    0.0000
  band No.  band energies     occupation
    130       1.0637      2.00000
    131       1.4176      2.00000
    132       4.9025      0.00000
    133       5.1161      0.00000
 k-point     7 :       0.0000    0.0000    0.5000
  band No.  band energies     occupation
    130       1.3046      2.00000
    131       1.8611      2.00000
    132       5.4781      0.00000
    133       5.8931      0.00000
 k-point     8 :       0.2500    0.0000    0.5000
  band No.  band energies     occupation
    130       1.3355      2.00000
    131       1.6706      2.00000
    132       5.0833      0.00000
    133       5.5112      0.00000
 k-point     9 :       0.5000    0.0000    0.5000
  band No.  band energies     occupation
    130       1.0745      2.00000
    131       1.4465      2.00000
    132       4.9236      0.00000
    133       5.2517      0.00000
 k-point    10 :       0.0000    0.5000    0.5000
  band No.  band energies     occupation
    130       1.6097      2.00000
    131       2.0688      2.00000
    132       5.5489      0.00000
    133       5.8378      0.00000
 k-point    11 :       0.2500    0.5000    0.5000
  band No.  band energies     occupation
    130       1.4489      2.00000
    131       1.6864      2.00000
    132       5.0922      0.00000
    133       5.4887      0.00000
 k-point    12 :       0.5000    0.5000    0.5000
  band No.  band energies     occupation
    130       0.9619      2.00000
    131       1.4887      2.00000
    132       4.8489      0.00000
    133       5.2329      0.00000
 k-point    13 :       0.0000    0.3333    0.0000
  band No.  band energies     occupation
    130       1.2687      2.00000
    131       2.0652      2.00000
    132       5.3951      0.00000
    133       5.8508      0.00000
 k-point    14 :      -0.4000    0.3333    0.5000
  band No.  band energies     occupation
    130       1.1562      2.00000
    131       1.4864      2.00000
    132       4.8700      0.00000
    133       5.3187      0.00000
```

The valence top lies at (0, 0.5, 0) and the conduction bottom at (0.5, 0.5, 0.5), so the gap is 4.8489 − 2.1385 = 2.710 eV. Among these points the least direct gap is 3.297 eV, at (0, 0.5, 0). At the same settings the hybrid thus changes the gap by +0.517 eV. Those settings, with no rVV10, a lower cutoff and fewer points, take the gap from r²SCAN+rVV10's 2.120 to 2.193 eV, which no error bar here covers. Against the gap of the spectrum's own bands, HSE06's lies 2.7104 − 2.1196 = 0.5908 eV higher. Moving all their empty levels up by that puts their least direct gap at 2.697 + 0.591 = 3.29 eV.

For an error bar both were run again on a 3×2×1 mesh. First r²SCAN, then HSE06:

```
 k-point     3 :       0.0000    0.5000    0.0000
  band No.  band energies     occupation
    130       1.7057      2.00000
    131       2.4778      2.00000
    132       5.2761      0.00000
    133       5.7066      0.00000
 k-point     6 :      -0.4000    0.3333    0.5000
  band No.  band energies     occupation
    130       1.5878      2.00000
    131       1.8619      2.00000
    132       4.6943      0.00000
    133       5.1498      0.00000
```

```
 k-point     3 :       0.0000    0.5000    0.0000
  band No.  band energies     occupation
    130       1.2814      2.00000
    131       2.1394      2.00000
    132       5.4374      0.00000
    133       5.8801      0.00000
 k-point     6 :      -0.4000    0.3333    0.5000
  band No.  band energies     occupation
    130       1.1567      2.00000
    131       1.4882      2.00000
    132       4.8696      0.00000
    133       5.3174      0.00000
```

Here the gaps are 4.6943 − 2.4778 = 2.217 eV and 4.8696 − 2.1394 = 2.730 eV, so the hybrid's change is +0.514 eV. HSE06's gaps on the two meshes differ by |2.7104 − 2.7302| = 0.0198 eV.

Heavy atoms' orbitals make up part of the band edges, so r²SCAN was also run with spinors and spin–orbit coupling, self-consistently on a 3×2×1 mesh with the band edges' own points added. Without the coupling it gave edges that are already printed above. These are the edges with it, where each level holds one electron.

```
 k-point     4 :       0.0000    0.5000    0.0000
  band No.  band energies     occupation
    259       1.6862      1.00000
    260       1.6862      1.00000
    261       2.4555      1.00000
    262       2.4555      1.00000
    263       5.1117      0.00000
    264       5.1117      0.00000
    265       5.5022      0.00000
    266       5.5022      0.00000
 k-point     8 :      -0.4000    0.3333    0.5000
  band No.  band energies     occupation
    259       1.5567      1.00000
    260       1.5753      1.00000
    261       1.8334      1.00000
    262       1.8479      1.00000
    263       4.5207      0.00000
    264       4.6518      0.00000
    265       5.0066      0.00000
    266       5.1013      0.00000
```

The gap goes from 4.6943 − 2.4778 = 2.217 eV to 4.5207 − 2.4555 = 2.065 eV, a change of -0.151 eV. Added to HSE06's gap, that gives 2.56 eV. The spectrum below leaves the coupling out.

#### Which transitions are allowed

A transition's oscillator strength along an axis is f = ΔE |r|² / (ħ²/2m), with r the dipole between its two states, read from VASP's file WAVEDER. It is added up over degenerate levels, for one spin. ħ²/2m is 3.810 eV Å². Here and below, physical constants are CODATA's. V1 is the highest filled band and C1 the lowest empty one. Here a transition counts as allowed if f reaches 0.05 along some axis, as forbidden if it stays under 0.001, and as weak in between. These are the lowest at the points of the further run, among those from at most the 11 highest filled bands to at most the 7 lowest empty ones, with r²SCAN+rVV10's own energies.

At (-0.167, 0.25, 0):

| ΔE (eV) | From | To | r² along x, y, z (Å²) | f along x | f along y | f along z | Kind |
| --- | --- | --- | --- | --- | --- | --- | --- |
| 2.697 | V1 (O p 51%, Sn s 18%, Sn p 14% and Pb s 10%) | C1 (Pb p 27%, O p 26% and Sn p 23%) | 0.0892, 0.0207, 0.0124 | 0.0631 | 0.0147 | 0.0088 | allowed |
| 3.153 | V1 (O p 51%, Sn s 18%, Sn p 14% and Pb s 10%) | C2 (Sn p 32%, O p 21% and Pb p 19%) | 0.9035, 0.0031, 0.0453 | 0.7477 | 0.0026 | 0.0375 | allowed |
| 3.212 | V2 (O p 54%, Sn p 14%, Sn s 13% and Pb s 12%) | C1 (Pb p 27%, O p 26% and Sn p 23%) | 0.1483, 0.0323, 1.1545 | 0.1250 | 0.0272 | 0.9733 | allowed |
| 3.347 | V1 (O p 51%, Sn s 18%, Sn p 14% and Pb s 10%) | C3 (Pb p 29%, O p 23% and Sn p 21%) | 0.0477, 0.0001, 0.0420 | 0.0419 | 0.0001 | 0.0369 | weak |
| 3.434 | V3 (O p 56%, Pb s 14%, Sn p 12% and Sn s 11%) | C1 (Pb p 27%, O p 26% and Sn p 23%) | 0.3630, 0.0289, 0.1796 | 0.3271 | 0.0260 | 0.1619 | allowed |
| 3.606 | V1 (O p 51%, Sn s 18%, Sn p 14% and Pb s 10%) | C4 (Pb p 33%, O p 23% and Sn p 16%) | 0.0503, 0.0238, 0.0094 | 0.0476 | 0.0225 | 0.0089 | weak |
| 3.668 | V2 (O p 54%, Sn p 14%, Sn s 13% and Pb s 12%) | C2 (Sn p 32%, O p 21% and Pb p 19%) | 0.0470, 0.0069, 0.0206 | 0.0452 | 0.0066 | 0.0198 | weak |
| 3.769 | V4 (O p 64% and Pb s 16%) | C1 (Pb p 27%, O p 26% and Sn p 23%) | 0.0046, 0.0564, 0.0192 | 0.0045 | 0.0558 | 0.0190 | allowed |
| 3.862 | V2 (O p 54%, Sn p 14%, Sn s 13% and Pb s 12%) | C3 (Pb p 29%, O p 23% and Sn p 21%) | 0.1530, 0.0198, 0.1769 | 0.1551 | 0.0201 | 0.1793 | allowed |
| 3.882 | V1 (O p 51%, Sn s 18%, Sn p 14% and Pb s 10%) | C5 (Pb p 31%, Sn p 27% and O p 20%) | 0.2235, 0.0006, 0.2607 | 0.2277 | 0.0006 | 0.2656 | allowed |
| 3.890 | V3 (O p 56%, Pb s 14%, Sn p 12% and Sn s 11%) | C2 (Sn p 32%, O p 21% and Pb p 19%) | 0.0655, 0.0280, 0.1200 | 0.0668 | 0.0286 | 0.1226 | allowed |
| 3.958 | V5 (O p 67% and Pb s 16%) | C1 (Pb p 27%, O p 26% and Sn p 23%) | 0.0165, 0.0160, 0.0272 | 0.0172 | 0.0167 | 0.0283 | weak |

At (0, 0.333, 0):

| ΔE (eV) | From | To | r² along x, y, z (Å²) | f along x | f along y | f along z | Kind |
| --- | --- | --- | --- | --- | --- | --- | --- |
| 2.782 | V1 (O p 47%, Sn s 20%, Sn p 14% and Pb s 11%) | C1 (O p 28%, Pb p 25% and Sn p 19%) | 0.0241, 0.0294, 0.0033 | 0.0176 | 0.0214 | 0.0024 | weak |
| 3.229 | V1 (O p 47%, Sn s 20%, Sn p 14% and Pb s 11%) | C2 (Sn p 31%, Pb p 24% and O p 19%) | 0.4514, 0.0166, 0.0337 | 0.3826 | 0.0141 | 0.0285 | allowed |
| 3.457 | V1 (O p 47%, Sn s 20%, Sn p 14% and Pb s 11%) | C3 (Sn p 30%, O p 24% and Pb p 23%) | 0.3176, 0.0108, 0.0245 | 0.2881 | 0.0098 | 0.0222 | allowed |
| 3.504 | V2 (O p 57%, Sn s 13%, Sn p 13% and Pb s 10%) | C1 (O p 28%, Pb p 25% and Sn p 19%) | 0.0162, 0.0186, 1.0179 | 0.0149 | 0.0171 | 0.9361 | allowed |
| 3.619 | V1 (O p 47%, Sn s 20%, Sn p 14% and Pb s 11%) | C4 (Pb p 32%, Sn p 25% and O p 20%) | 0.3606, 0.0025, 0.1166 | 0.3426 | 0.0024 | 0.1108 | allowed |
| 3.659 | V3 (O p 51%, Pb s 15%, Sn p 14% and Sn s 12%) | C1 (O p 28%, Pb p 25% and Sn p 19%) | 0.0089, 0.0036, 0.1486 | 0.0086 | 0.0035 | 0.1427 | allowed |
| 3.796 | V1 (O p 47%, Sn s 20%, Sn p 14% and Pb s 11%) | C5 (Pb p 35%, O p 21% and Sn p 20%) | 0.0750, 0.0218, 0.1405 | 0.0747 | 0.0217 | 0.1399 | allowed |
| 3.951 | V2 (O p 57%, Sn s 13%, Sn p 13% and Pb s 10%) | C2 (Sn p 31%, Pb p 24% and O p 19%) | 0.0906, 0.0103, 0.0082 | 0.0939 | 0.0107 | 0.0085 | allowed |
| 4.007 | V4 (O p 65% and Pb s 17%) | C1 (O p 28%, Pb p 25% and Sn p 19%) | 0.0089, 0.1361, 0.1203 | 0.0093 | 0.1431 | 0.1265 | allowed |
| 4.016 | V1 (O p 47%, Sn s 20%, Sn p 14% and Pb s 11%) | C6 (Pb p 34%, Sn p 23% and O p 18%) | 0.1194, 0.0089, 0.1418 | 0.1258 | 0.0094 | 0.1495 | allowed |
| 4.106 | V3 (O p 51%, Pb s 15%, Sn p 14% and Sn s 12%) | C2 (Sn p 31%, Pb p 24% and O p 19%) | 0.0672, 0.0018, 0.1616 | 0.0724 | 0.0020 | 0.1741 | allowed |
| 4.178 | V2 (O p 57%, Sn s 13%, Sn p 13% and Pb s 10%) | C3 (Sn p 30%, O p 24% and Pb p 23%) | 0.1545, 0.0011, 0.0269 | 0.1695 | 0.0012 | 0.0295 | allowed |

At (-0.4, 0.333, 0.5):

| ΔE (eV) | From | To | r² along x, y, z (Å²) | f along x | f along y | f along z | Kind |
| --- | --- | --- | --- | --- | --- | --- | --- |
| 2.766 | V1 (O p 51%, Sn p 17%, Sn s 15% and Pb s 11%) | C1 (Pb p 31%, O p 22% and Sn p 21%) | 0.0245, 0.0344, 0.1492 | 0.0178 | 0.0250 | 0.1083 | allowed |
| 3.043 | V2 (O p 58%, Sn p 13%, Sn s 11% and Pb s 11%) | C1 (Pb p 31%, O p 22% and Sn p 21%) | 0.0525, 0.0002, 0.3927 | 0.0419 | 0.0002 | 0.3136 | allowed |
| 3.226 | V1 (O p 51%, Sn p 17%, Sn s 15% and Pb s 11%) | C2 (O p 26%, Pb p 25% and Sn p 24%) | 0.1146, 0.0234, 0.8471 | 0.0970 | 0.0198 | 0.7174 | allowed |
| 3.319 | V3 (O p 64%, Sn s 11% and Sn p 11%) | C1 (Pb p 31%, O p 22% and Sn p 21%) | 0.0176, 0.0124, 0.1602 | 0.0153 | 0.0109 | 0.1396 | allowed |
| 3.417 | V4 (O p 62% and Pb s 15%) | C1 (Pb p 31%, O p 22% and Sn p 21%) | 0.0746, 0.0146, 0.0614 | 0.0669 | 0.0131 | 0.0550 | allowed |
| 3.469 | V5 (O p 63% and Pb s 17%) | C1 (Pb p 31%, O p 22% and Sn p 21%) | 0.1193, 0.0810, 0.0463 | 0.1086 | 0.0738 | 0.0421 | allowed |
| 3.504 | V2 (O p 58%, Sn p 13%, Sn s 11% and Pb s 11%) | C2 (O p 26%, Pb p 25% and Sn p 24%) | 0.0215, 0.0247, 0.0377 | 0.0198 | 0.0227 | 0.0347 | weak |
| 3.583 | V6 (O p 64% and Pb s 18%) | C1 (Pb p 31%, O p 22% and Sn p 21%) | 0.0062, 0.0245, 0.0819 | 0.0058 | 0.0230 | 0.0770 | allowed |
| 3.635 | V1 (O p 51%, Sn p 17%, Sn s 15% and Pb s 11%) | C3 (Sn p 26%, O p 24% and Pb p 24%) | 0.0927, 0.0080, 0.6846 | 0.0884 | 0.0076 | 0.6532 | allowed |
| 3.780 | V3 (O p 64%, Sn s 11% and Sn p 11%) | C2 (O p 26%, Pb p 25% and Sn p 24%) | 0.0674, 0.0064, 0.1307 | 0.0668 | 0.0063 | 0.1297 | allowed |
| 3.785 | V7 (O p 76%) | C1 (Pb p 31%, O p 22% and Sn p 21%) | 0.1264, 0.0073, 0.0242 | 0.1256 | 0.0073 | 0.0240 | allowed |
| 3.823 | V1 (O p 51%, Sn p 17%, Sn s 15% and Pb s 11%) | C4 (Pb p 29%, O p 23% and Sn p 20%) | 0.0948, 0.0032, 0.0671 | 0.0951 | 0.0032 | 0.0674 | allowed |

At Γ:

| ΔE (eV) | From | To | r² along x, y, z (Å²) | f along x | f along y | f along z | Kind |
| --- | --- | --- | --- | --- | --- | --- | --- |
| 2.953 | V1 (O p 40%, Sn s 28% and Sn p 16%) | C1 (Pb p 26%, O p 25% and Sn p 20%) | 0.0055, 0.0000, 0.0034 | 0.0043 | 0.0000 | 0.0026 | weak |
| 3.433 | V2 (O p 51%, Sn p 17%, Sn s 15% and Pb s 10%) | C1 (Pb p 26%, O p 25% and Sn p 20%) | 0.0002, 0.0121, 1.8784 | 0.0002 | 0.0109 | 1.6928 | allowed |
| 3.559 | V1 (O p 40%, Sn s 28% and Sn p 16%) | C2 (Sn p 40%, O p 20%, Pb p 19% and Sn d 10%) | 0.7400, 0.0101, 0.0051 | 0.6912 | 0.0094 | 0.0048 | allowed |
| 3.688 | V3 (O p 59% and Pb s 19%) | C1 (Pb p 26%, O p 25% and Sn p 20%) | 0.0148, 0.0978, 0.0079 | 0.0143 | 0.0946 | 0.0076 | allowed |
| 3.707 | V4 (O p 58%, Pb s 15% and Sn p 10%) | C1 (Pb p 26%, O p 25% and Sn p 20%) | 0.0442, 0.1398, 0.0159 | 0.0430 | 0.1360 | 0.0155 | allowed |
| 3.791 | V1 (O p 40%, Sn s 28% and Sn p 16%) | C3 (Pb p 27%, O p 26% and Sn p 22%) | 0.0594, 0.0128, 0.0001 | 0.0591 | 0.0128 | 0.0001 | allowed |
| 3.880 | V5 (O p 65% and Pb s 21%) | C1 (Pb p 26%, O p 25% and Sn p 20%) | 0.0052, 0.0003, 0.0345 | 0.0053 | 0.0003 | 0.0352 | weak |
| 4.039 | V2 (O p 51%, Sn p 17%, Sn s 15% and Pb s 10%) | C2 (Sn p 40%, O p 20%, Pb p 19% and Sn d 10%) | 0.0454, 0.0036, 0.0106 | 0.0481 | 0.0039 | 0.0112 | weak |
| 4.043 | V1 (O p 40%, Sn s 28% and Sn p 16%) | C4 (Sn p 27%, Pb p 27% and O p 22%) | 0.3948, 0.0013, 0.0277 | 0.4189 | 0.0014 | 0.0294 | allowed |
| 4.111 | V1 (O p 40%, Sn s 28% and Sn p 16%) | C5 (Pb p 33%, Sn p 19% and O p 15%) | 0.1063, 0.0017, 0.0573 | 0.1146 | 0.0019 | 0.0618 | allowed |
| 4.137 | V6 (O p 69% and Pb s 17%) | C1 (Pb p 26%, O p 25% and Sn p 20%) | 0.0036, 0.0082, 0.0043 | 0.0039 | 0.0089 | 0.0047 | weak |
| 4.204 | V1 (O p 40%, Sn s 28% and Sn p 16%) | C6 (Pb p 43%, O p 17%, O s 12% and Sn p 12%) | 0.0018, 0.0071, 0.0097 | 0.0020 | 0.0079 | 0.0107 | weak |

The lowest transition, at (-0.167, 0.25, 0), goes from O p 51%, Sn s 18%, Sn p 14% and Pb s 10% to Pb p 27%, O p 26% and Sn p 23%. It is allowed, with f = 0.063 along x.

#### The spectrum

These are rows of VASP's imaginary part, every 0.1 eV and then every 0.5, on the 6×4×2 mesh, from just under the gap, before any shift.

```
  frequency dependent IMAGINARY DIELECTRIC FUNCTION (independent particle, no local field effects) density-density
     E(ev)      X         Y         Z        XY        YZ        ZX
    2.400000    0.000000    0.000000    0.000000    0.000000    0.000000    0.000000
    2.500000    0.000000    0.000000    0.000000    0.000000    0.000000    0.000000
    2.600000    0.000000    0.000000    0.000000    0.000000    0.000000    0.000000
    2.700000    0.001645    0.000398    0.000595    0.000142   -0.000140    0.000061
    2.800000    1.542604    0.302407    1.100785    0.168003    0.006527    0.273839
    2.900000    0.673565    0.072049    0.439017    0.100398    0.012347    0.129732
    3.000000    0.412885    0.179182    2.928910    0.118043    0.384306    0.293209
    3.100000    0.848283    0.289808    4.069325    0.121506    0.554391   -0.009589
    3.200000    3.184629    0.310433    5.401625    0.060775    0.691417   -1.069139
    3.300000    2.662398    0.246587    4.214470    0.144970    0.188462   -0.109332
    3.400000    3.650851    0.379604    6.762458    0.413137    0.604726    0.387668
    3.500000    3.363318    0.327957    4.303990    0.150774    0.392135   -0.357706
    3.600000    4.519356    0.598886    6.108249   -0.089790    0.748526   -1.968585
    3.700000    2.138315    0.526300    3.046885    0.233400    0.244557   -0.269806
    3.800000    4.267566    0.838845    6.891082    0.293385    0.472233   -0.376267
    3.900000    2.507681    0.663873    3.922799    0.160462    0.273065   -0.083817
    4.000000    2.672920    0.914270    4.011455    0.298302    0.356743   -0.047265
    4.100000    2.246078    1.073570    3.382163    0.192354    0.205289   -0.147802
    4.200000    2.846435    1.545603    2.636048    0.213257    0.266354    0.185005
    4.300000    4.000274    2.470178    3.219333    0.484495    0.266762   -0.133110
    4.400000    3.301402    2.231535    3.419790    0.287673   -0.115409   -0.138772
    4.500000    3.765890    3.386493    3.868964    0.392987   -0.214373   -0.223663
    4.600000    3.390272    3.749701    3.519865    0.522621    0.031961   -0.105743
    4.700000    3.181648    3.213124    3.280267    0.336527    0.075406    0.084138
    4.800000    4.160284    4.168652    3.930686    0.301258    0.088589    0.115811
    4.900000    3.618024    4.018710    3.335440    0.032590   -0.094328    0.153695
    5.000000    4.201302    5.910625    3.386000   -0.112625    0.093407   -0.057485
    5.100000    3.226825    5.853104    2.815237    0.430945   -0.188721   -0.192191
    5.200000    3.412185    6.437002    3.200419    0.274676   -0.194054   -0.157932
    5.300000    3.083979    5.826237    3.080432    0.035350   -0.077651    0.077071
    5.400000    3.520390    5.986098    3.359121    0.089122   -0.429637    0.071650
    5.500000    4.033576    5.562562    3.812363   -0.053150   -0.493497    0.018392
    5.600000    3.615612    5.739744    3.669410   -0.104153   -0.443113    0.079011
    5.700000    3.462169    5.023398    3.489137   -0.215536   -0.352471    0.102352
    5.800000    3.814881    4.560267    3.752605   -0.141565   -0.356477    0.068473
    5.900000    4.585326    4.594708    3.972791   -0.132387   -0.366280    0.037732
    6.000000    4.417295    3.898664    3.701122   -0.104876   -0.188929    0.181667
    6.100000    3.877647    3.637809    3.240993   -0.077121   -0.039077    0.175750
    6.200000    4.382343    3.789134    3.820316    0.052690    0.058641    0.329274
    6.300000    4.369159    3.896919    4.259705   -0.194358    0.053331   -0.105123
    6.400000    4.133831    3.962045    3.883707   -0.064823    0.094100    0.024740
    6.500000    3.683012    3.263142    3.604723   -0.050913    0.081220   -0.166106
    6.600000    3.934906    3.264750    3.441292   -0.248953    0.263996   -0.115966
    6.700000    3.640629    3.238432    3.176492    0.075517    0.030042    0.062603
    6.800000    3.526933    3.666823    3.452718   -0.241837    0.140093    0.134437
    6.900000    3.907550    4.474275    3.980964    0.143134   -0.083057   -0.155246
    7.000000    3.883165    4.107417    3.593289    0.201394   -0.195351    0.201558
    7.100000    3.983726    4.242390    3.565322   -0.013963   -0.249017   -0.047015
    7.200000    3.903435    4.378016    3.528099   -0.094193   -0.158711   -0.107540
    7.300000    4.054626    5.128270    3.846202   -0.128411   -0.051922   -0.042876
    7.400000    4.003470    4.740477    3.823675   -0.061756   -0.192177    0.120895
    7.500000    3.704241    4.063081    4.178934   -0.115790    0.035591    0.187630
    7.600000    3.577925    3.898201    3.921124   -0.244761   -0.085157    0.064026
    7.700000    3.353725    3.488209    3.686683   -0.156576    0.078434   -0.048831
    7.800000    3.836962    4.085486    3.828444   -0.316934    0.014864    0.016338
    7.900000    3.158348    3.159504    3.157701   -0.006336    0.064805    0.109084
    8.000000    3.686765    3.370734    3.277482    0.021362   -0.013272   -0.161518
    8.100000    4.014543    3.550252    3.761931   -0.091713    0.048933   -0.075890
    8.200000    3.636056    3.061713    3.249358   -0.188834    0.057420    0.122739
    8.300000    3.261029    2.897561    3.162719   -0.078419   -0.000481    0.149755
    8.400000    3.952524    3.310256    3.668237   -0.025418    0.198471    0.189947
    8.500000    3.347392    2.856504    3.141521    0.001799    0.007670    0.037098
    8.600000    3.469139    2.829461    3.295640   -0.072558   -0.042189    0.229039
    8.700000    3.229565    2.504626    3.112803    0.002560    0.077071    0.188393
    8.800000    2.997204    2.291603    2.886129   -0.182871    0.033559    0.110637
    8.900000    3.034423    2.444321    2.809011   -0.168819    0.008773    0.056769
    9.000000    3.064401    2.484864    3.086761   -0.106543    0.108784    0.087099
    9.100000    3.137515    2.368380    3.088056   -0.240167    0.065351    0.065563
    9.200000    2.889385    2.210847    2.633708   -0.128218    0.052572   -0.030074
    9.300000    3.017124    2.132789    2.550015   -0.142670    0.076659   -0.003844
    9.400000    2.666417    2.007866    2.600959   -0.106525    0.025576   -0.007370
    9.500000    2.544668    2.005901    2.725395   -0.136431    0.030447   -0.019444
    9.600000    2.382780    1.861289    2.372290   -0.065282    0.046463    0.122585
    9.700000    2.468582    2.004200    2.426065   -0.078294   -0.028156    0.133584
    9.800000    2.418670    2.005445    2.382202   -0.099706    0.043432    0.075314
    9.900000    2.512308    1.898720    2.263755   -0.144654    0.008599   -0.027391
   10.000000    2.355212    1.912622    2.143114   -0.204267   -0.034938    0.063995
   10.100000    2.345623    1.929351    2.166768   -0.181788   -0.017395    0.013761
   10.200000    2.082353    1.861408    1.867275   -0.202464    0.008450   -0.051970
   10.300000    2.187151    1.645965    1.874031   -0.094644    0.053507    0.029645
   10.400000    2.122617    1.767195    1.845091   -0.065346    0.107654   -0.008806
   10.500000    1.973887    1.571765    1.769780   -0.048155    0.050745   -0.030999
   10.600000    1.784617    1.698566    1.754755   -0.068015    0.071812   -0.050115
   10.700000    1.682466    1.577369    1.645777   -0.068436    0.079562   -0.075605
   10.800000    1.731678    1.714393    1.653368   -0.079273    0.085398   -0.002762
   10.900000    1.604191    1.590309    1.421003   -0.050998    0.032873   -0.010291
   11.000000    1.574865    1.603715    1.468736   -0.049425    0.015877    0.027512
   11.100000    1.587933    1.646241    1.411915   -0.045438    0.028479   -0.005902
   11.200000    1.564958    1.639347    1.522182   -0.069477    0.021902   -0.018859
   11.300000    1.637765    1.701109    1.617154   -0.081778   -0.062557   -0.030796
   11.400000    1.620045    1.681337    1.502072    0.014252    0.025572   -0.011885
   11.500000    1.611543    1.861133    1.635402   -0.026190    0.024329    0.026061
   11.600000    1.470922    1.718786    1.587466   -0.029398   -0.009580   -0.070227
   11.700000    1.506414    1.787848    1.573973   -0.011849   -0.058951   -0.040557
   11.800000    1.504354    1.765792    1.574267    0.006445   -0.041328   -0.043662
   11.900000    1.574602    1.820768    1.626613    0.076115    0.017610   -0.008638
   12.000000    1.528622    1.836860    1.544313    0.096627   -0.008493   -0.031297
   12.100000    1.460272    1.803757    1.480775   -0.031741    0.017790   -0.009458
   12.200000    1.417687    1.599842    1.433412   -0.004298    0.009202    0.022624
   12.300000    1.408832    1.646773    1.423049    0.016963   -0.029733    0.014487
   12.400000    1.377142    1.638600    1.466272    0.014202   -0.048770    0.023616
   12.500000    1.353990    1.733854    1.460917    0.045553   -0.065074    0.039120
   12.600000    1.467239    1.663990    1.500043   -0.003500   -0.037500   -0.025954
   13.000000    1.345396    1.553746    1.328468    0.048088   -0.036473    0.036586
   13.500000    1.450483    1.523067    1.349290    0.049931   -0.055552    0.013944
   14.000000    1.342106    1.657804    1.331572    0.065088   -0.020480   -0.041629
   14.500000    1.194224    1.455547    1.262866    0.027209   -0.060675   -0.003100
   15.000000    1.192538    1.360993    1.343993    0.002806   -0.049916   -0.004635
   15.500000    1.215812    1.161197    1.323779    0.036679    0.031792   -0.003778
   16.000000    1.124363    0.998412    1.264067    0.035766    0.036508    0.009293
   16.500000    1.158454    0.881860    1.182835   -0.012277    0.037370    0.001313
   17.000000    1.293454    0.844273    1.336803    0.011083    0.048293   -0.021417
   17.500000    1.389744    0.773595    1.369241   -0.019290    0.088074    0.053095
   18.000000    1.335758    0.744841    1.335050   -0.040677    0.108830    0.010980
   18.500000    1.197234    0.705392    1.229577   -0.028694    0.095703    0.003709
   19.000000    1.205495    0.632149    1.143401   -0.023299    0.070612   -0.019323
   19.500000    1.179448    0.625077    1.164717   -0.041780    0.063651    0.023131
   20.000000    1.044377    0.647151    1.063067   -0.030450    0.053958   -0.006097
   20.500000    1.051419    0.632484    0.981744   -0.044354    0.055618   -0.011776
   21.000000    0.964712    0.704651    0.996040   -0.050609    0.016988    0.006370
   21.500000    0.945487    0.699674    0.891958   -0.026562    0.003574    0.013364
   22.000000    0.858058    0.746969    0.849289   -0.028796   -0.009757   -0.003667
   22.500000    0.706056    0.697508    0.717809   -0.006613    0.011540   -0.005432
   23.000000    0.609288    0.575935    0.628194   -0.029468   -0.008868    0.014395
   23.500000    0.575929    0.540945    0.563786   -0.004406   -0.008597   -0.009514
```

Every transition under 30 eV was moved up by the 0.591 eV that brings the gap to HSE06's, with its dipole kept, and ε₁ was found again. That takes the mean static permittivity from 4.38 to 4.09, with principal values from 3.70 to 4.41.

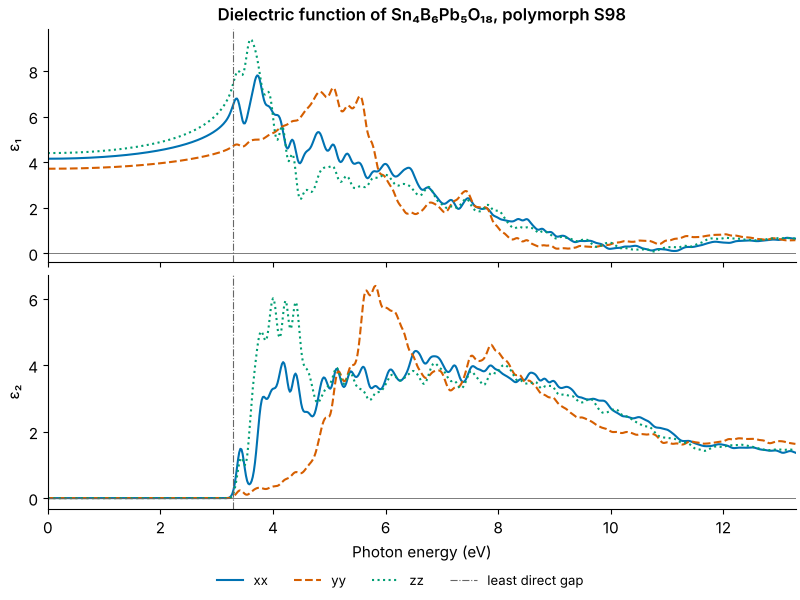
The real (top) and imaginary (bottom) diagonal parts of the dielectric tensor from independent transitions in r²SCAN+rVV10, moved up by 0.59 eV to HSE06's gap, smoothed by 0.05 eV.

The table gives the tensor that results, in the axes above, each value as a mean over 0.02 eV. The complex index is n + ik = √ε, the absorption coefficient is α = 4πk/λ, and the reflectance face on is |(√ε − 1)/(√ε + 1)|². In the table n, k and α are those of the mean of the tensor's diagonal, and R is the mean over its three principal polarisations.

| Energy (eV) | ε₁ xx | ε₁ yy | ε₁ zz | ε₁ xy | ε₁ xz | ε₁ yz | ε₂ xx | ε₂ yy | ε₂ zz | ε₂ xy | ε₂ xz | ε₂ yz | n | k | α (1/µm) | R (%) |
| --- | --- | --- | --- | --- | --- | --- | --- | --- | --- | --- | --- | --- | --- | --- | --- | --- |
| 0.0 | 4.15 | 3.71 | 4.40 | 0.04 | -0.05 | 0.07 | 0.00 | 0.00 | 0.00 | 0.00 | 0.00 | 0.00 | 2.022 | 0.000 | 0.00 | 11.4 |
| 0.5 | 4.17 | 3.72 | 4.42 | 0.04 | -0.05 | 0.07 | 0.00 | 0.00 | 0.00 | 0.00 | 0.00 | 0.00 | 2.026 | 0.000 | 0.00 | 11.5 |
| 1.0 | 4.23 | 3.77 | 4.50 | 0.04 | -0.05 | 0.08 | 0.00 | 0.00 | 0.00 | 0.00 | 0.00 | 0.00 | 2.041 | 0.000 | 0.00 | 11.7 |
| 1.5 | 4.34 | 3.84 | 4.64 | 0.05 | -0.05 | 0.08 | 0.00 | 0.00 | 0.00 | 0.00 | 0.00 | 0.00 | 2.067 | 0.000 | 0.00 | 12.1 |
| 2.0 | 4.53 | 3.95 | 4.88 | 0.05 | -0.06 | 0.10 | 0.00 | 0.00 | 0.00 | 0.00 | 0.00 | 0.00 | 2.110 | 0.000 | 0.00 | 12.7 |
| 2.3 | 4.69 | 4.04 | 5.09 | 0.06 | -0.07 | 0.11 | 0.00 | 0.00 | 0.00 | 0.00 | 0.00 | 0.00 | 2.146 | 0.000 | 0.00 | 13.2 |
| 2.4 | 4.75 | 4.08 | 5.18 | 0.07 | -0.07 | 0.12 | 0.00 | 0.00 | 0.00 | 0.00 | 0.00 | 0.00 | 2.161 | 0.000 | 0.00 | 13.4 |
| 2.5 | 4.83 | 4.12 | 5.28 | 0.07 | -0.07 | 0.12 | 0.00 | 0.00 | 0.00 | 0.00 | 0.00 | 0.00 | 2.178 | 0.000 | 0.00 | 13.7 |
| 2.6 | 4.91 | 4.16 | 5.39 | 0.07 | -0.08 | 0.13 | 0.00 | 0.00 | 0.00 | 0.00 | 0.00 | 0.00 | 2.196 | 0.000 | 0.00 | 13.9 |
| 2.7 | 5.01 | 4.21 | 5.53 | 0.08 | -0.08 | 0.14 | 0.00 | 0.00 | 0.00 | 0.00 | 0.00 | 0.00 | 2.217 | 0.000 | 0.00 | 14.2 |
| 2.8 | 5.12 | 4.26 | 5.68 | 0.09 | -0.08 | 0.15 | 0.00 | 0.00 | 0.00 | 0.00 | 0.00 | 0.00 | 2.241 | 0.000 | 0.00 | 14.6 |
| 2.9 | 5.25 | 4.32 | 5.86 | 0.10 | -0.09 | 0.16 | 0.00 | 0.00 | 0.00 | 0.00 | 0.00 | 0.00 | 2.268 | 0.000 | 0.00 | 15.0 |
| 3.0 | 5.41 | 4.39 | 6.08 | 0.11 | -0.09 | 0.18 | 0.00 | 0.00 | 0.00 | 0.00 | 0.00 | 0.00 | 2.301 | 0.000 | 0.00 | 15.4 |
| 3.1 | 5.62 | 4.47 | 6.37 | 0.12 | -0.09 | 0.20 | 0.00 | 0.00 | 0.00 | 0.00 | 0.00 | 0.00 | 2.342 | 0.000 | 0.00 | 16.0 |
| 3.2 | 5.91 | 4.56 | 6.76 | 0.14 | -0.08 | 0.23 | 0.00 | 0.00 | 0.00 | 0.00 | 0.00 | 0.00 | 2.397 | 0.000 | 0.00 | 16.7 |
| 3.3 | 6.56 | 4.73 | 7.44 | 0.21 | -0.03 | 0.26 | 0.04 | 0.01 | 0.02 | 0.00 | 0.00 | 0.00 | 2.498 | 0.005 | 0.16 | 18.1 |
| 3.4 | 7.02 | 4.80 | 8.45 | 0.25 | 0.09 | 0.39 | 1.82 | 0.34 | 1.37 | 0.20 | 0.30 | 0.03 | 2.609 | 0.226 | 7.78 | 19.9 |
| 3.5 | 5.27 | 4.67 | 7.63 | 0.03 | -0.56 | 0.42 | 0.55 | 0.06 | 0.37 | 0.08 | 0.10 | 0.01 | 2.421 | 0.067 | 2.39 | 17.0 |
| 3.6 | 6.65 | 4.97 | 9.75 | 0.15 | -0.41 | 0.63 | 0.42 | 0.19 | 3.01 | 0.12 | 0.30 | 0.41 | 2.678 | 0.225 | 8.22 | 20.6 |
| 3.7 | 8.08 | 5.01 | 8.96 | 0.11 | -1.02 | 0.41 | 1.08 | 0.31 | 4.26 | 0.13 | -0.10 | 0.57 | 2.733 | 0.344 | 12.90 | 21.9 |
| 3.8 | 7.32 | 5.00 | 7.29 | 0.13 | -0.37 | 0.10 | 3.40 | 0.33 | 5.50 | 0.07 | -1.10 | 0.71 | 2.623 | 0.587 | 22.60 | 22.2 |
| 3.9 | 6.52 | 5.18 | 7.52 | 0.26 | 0.22 | 0.13 | 2.67 | 0.26 | 4.45 | 0.15 | -0.08 | 0.21 | 2.576 | 0.477 | 18.85 | 20.9 |
| 4.0 | 5.93 | 5.27 | 6.26 | 0.00 | -0.52 | 0.10 | 3.51 | 0.38 | 6.94 | 0.39 | 0.35 | 0.60 | 2.517 | 0.717 | 29.07 | 22.5 |
| 4.1 | 6.29 | 5.46 | 4.69 | -0.13 | -1.19 | 0.02 | 3.52 | 0.34 | 4.19 | 0.13 | -0.47 | 0.39 | 2.406 | 0.558 | 23.18 | 20.0 |
| 4.2 | 5.00 | 5.59 | 6.31 | 0.00 | -0.56 | 0.13 | 4.56 | 0.58 | 6.65 | -0.15 | -2.21 | 0.83 | 2.500 | 0.786 | 33.45 | 22.7 |
| 4.3 | 4.76 | 5.73 | 3.70 | 0.30 | 1.05 | -0.37 | 2.26 | 0.54 | 3.27 | 0.22 | -0.38 | 0.28 | 2.222 | 0.456 | 19.88 | 17.5 |
| 4.4 | 4.56 | 5.81 | 3.77 | 0.15 | 0.59 | -0.33 | 4.28 | 0.85 | 6.92 | 0.31 | -0.36 | 0.45 | 2.335 | 0.860 | 38.34 | 23.1 |
| 4.5 | 3.88 | 5.98 | 2.21 | 0.11 | 0.53 | -0.32 | 2.46 | 0.67 | 3.85 | 0.17 | -0.06 | 0.27 | 2.082 | 0.559 | 25.51 | 17.7 |
| 4.6 | 4.55 | 6.34 | 2.91 | 0.06 | 0.25 | -0.31 | 2.69 | 0.93 | 4.02 | 0.29 | -0.07 | 0.36 | 2.220 | 0.574 | 26.76 | 18.9 |
| 4.7 | 4.75 | 6.59 | 2.65 | 0.05 | 0.43 | -0.35 | 2.28 | 1.09 | 3.39 | 0.20 | -0.11 | 0.21 | 2.218 | 0.508 | 24.20 | 18.0 |
| 4.8 | 5.51 | 7.12 | 3.51 | 0.21 | 0.22 | -0.43 | 2.96 | 1.61 | 2.71 | 0.25 | 0.19 | 0.24 | 2.375 | 0.511 | 24.84 | 18.9 |
| 4.9 | 4.79 | 7.01 | 3.74 | 0.16 | 0.08 | -0.53 | 3.95 | 2.46 | 3.18 | 0.53 | -0.14 | 0.20 | 2.373 | 0.673 | 33.44 | 20.3 |
| 5.0 | 4.31 | 6.71 | 3.64 | -0.16 | 0.15 | -0.42 | 3.15 | 2.19 | 3.35 | 0.25 | -0.12 | -0.10 | 2.299 | 0.630 | 31.94 | 19.1 |
| 5.1 | 5.19 | 7.60 | 3.97 | 0.11 | 0.20 | -0.24 | 4.11 | 3.62 | 4.02 | 0.44 | -0.23 | -0.20 | 2.491 | 0.786 | 40.62 | 22.5 |
| 5.2 | 3.80 | 6.02 | 2.90 | -0.35 | 0.33 | -0.04 | 3.36 | 3.68 | 3.46 | 0.48 | -0.10 | 0.08 | 2.207 | 0.793 | 41.78 | 19.5 |
| 5.3 | 4.48 | 6.46 | 3.53 | -0.31 | 0.33 | -0.24 | 3.18 | 3.21 | 3.31 | 0.35 | 0.11 | 0.13 | 2.306 | 0.702 | 37.70 | 19.5 |
| 5.4 | 3.67 | 6.03 | 2.70 | -0.48 | 0.09 | -0.38 | 3.97 | 4.10 | 3.85 | 0.27 | 0.08 | 0.06 | 2.221 | 0.895 | 48.98 | 21.0 |
| 5.5 | 3.98 | 6.78 | 2.89 | -0.29 | -0.02 | -0.36 | 3.64 | 4.16 | 3.33 | 0.06 | 0.12 | -0.11 | 2.283 | 0.812 | 45.28 | 20.3 |
| 5.6 | 3.86 | 7.11 | 2.91 | 0.00 | -0.13 | -0.36 | 4.26 | 6.29 | 3.35 | -0.06 | -0.10 | 0.10 | 2.363 | 0.981 | 55.66 | 22.6 |
| 5.7 | 3.16 | 4.84 | 2.96 | -0.28 | 0.18 | -0.25 | 3.20 | 5.83 | 2.79 | 0.42 | -0.19 | -0.18 | 2.125 | 0.927 | 53.58 | 19.5 |
| 5.8 | 3.78 | 4.81 | 3.42 | -0.50 | 0.35 | -0.26 | 3.53 | 6.77 | 3.27 | 0.20 | -0.11 | -0.18 | 2.241 | 1.010 | 59.35 | 21.7 |
| 5.9 | 3.66 | 3.25 | 3.36 | -0.42 | 0.21 | -0.27 | 3.14 | 5.73 | 3.12 | 0.01 | 0.08 | -0.07 | 2.084 | 0.959 | 57.36 | 20.0 |
| 6.0 | 4.03 | 3.34 | 3.45 | -0.35 | 0.08 | -0.38 | 3.57 | 5.94 | 3.40 | 0.06 | 0.05 | -0.44 | 2.147 | 1.002 | 60.96 | 21.2 |
| 6.1 | 3.46 | 2.92 | 3.23 | -0.21 | 0.20 | -0.11 | 3.99 | 5.50 | 3.77 | -0.05 | 0.03 | -0.49 | 2.082 | 1.062 | 65.66 | 21.6 |
| 6.2 | 3.33 | 2.24 | 2.88 | -0.37 | 0.14 | -0.04 | 3.57 | 5.63 | 3.61 | -0.08 | 0.08 | -0.44 | 1.991 | 1.072 | 67.39 | 21.2 |
| 6.3 | 3.69 | 2.20 | 3.14 | -0.33 | 0.08 | -0.01 | 3.53 | 5.13 | 3.56 | -0.23 | 0.08 | -0.38 | 2.009 | 1.013 | 64.67 | 20.5 |
| 6.4 | 3.75 | 1.58 | 2.99 | -0.19 | 0.10 | 0.17 | 3.79 | 4.36 | 3.70 | -0.14 | 0.09 | -0.31 | 1.949 | 1.013 | 65.70 | 20.4 |
| 6.5 | 3.45 | 1.63 | 2.71 | -0.15 | 0.13 | 0.18 | 4.59 | 4.50 | 3.93 | -0.12 | 0.04 | -0.38 | 1.957 | 1.109 | 73.07 | 21.8 |
| 6.6 | 2.99 | 1.94 | 2.56 | -0.16 | 0.19 | 0.31 | 4.49 | 3.96 | 3.72 | -0.11 | 0.20 | -0.19 | 1.905 | 1.065 | 71.22 | 20.5 |
| 6.7 | 2.86 | 2.02 | 2.85 | -0.06 | 0.14 | 0.31 | 3.85 | 3.56 | 3.26 | -0.06 | 0.23 | -0.02 | 1.866 | 0.953 | 64.73 | 18.3 |
| 6.8 | 2.85 | 2.30 | 2.99 | -0.17 | -0.33 | 0.20 | 4.37 | 3.80 | 3.96 | 0.05 | 0.25 | 0.07 | 1.947 | 1.039 | 71.60 | 20.3 |
| 6.9 | 2.60 | 2.13 | 2.30 | -0.12 | -0.21 | 0.18 | 4.40 | 3.91 | 4.20 | -0.19 | -0.15 | 0.07 | 1.888 | 1.105 | 77.28 | 21.0 |
| 7.0 | 2.17 | 1.83 | 2.23 | -0.17 | -0.06 | 0.11 | 4.12 | 3.92 | 3.90 | -0.08 | 0.03 | 0.10 | 1.811 | 1.098 | 77.89 | 20.5 |
| 7.1 | 2.27 | 1.83 | 1.96 | -0.13 | -0.01 | 0.06 | 3.73 | 3.29 | 3.66 | -0.06 | -0.16 | 0.07 | 1.748 | 1.018 | 73.29 | 18.6 |
| 7.2 | 2.54 | 2.44 | 2.32 | -0.07 | 0.06 | 0.00 | 4.12 | 3.40 | 3.60 | -0.29 | -0.16 | 0.27 | 1.853 | 1.001 | 73.02 | 18.8 |
| 7.3 | 1.78 | 2.36 | 1.91 | -0.15 | 0.19 | -0.07 | 3.62 | 3.21 | 3.13 | 0.07 | 0.07 | 0.04 | 1.717 | 0.966 | 71.49 | 17.5 |
| 7.4 | 2.23 | 2.60 | 2.26 | -0.03 | -0.03 | -0.12 | 3.46 | 3.60 | 3.36 | -0.23 | 0.11 | 0.17 | 1.812 | 0.958 | 71.85 | 17.9 |
| 7.5 | 2.47 | 2.47 | 2.19 | -0.01 | 0.07 | -0.28 | 3.93 | 4.43 | 3.95 | 0.11 | -0.15 | -0.12 | 1.886 | 1.088 | 82.68 | 20.7 |
| 7.6 | 1.97 | 1.97 | 1.88 | -0.19 | 0.17 | -0.09 | 3.89 | 4.15 | 3.63 | 0.18 | 0.22 | -0.20 | 1.773 | 1.097 | 84.53 | 20.2 |
| 7.7 | 1.82 | 1.86 | 1.66 | -0.24 | -0.04 | 0.01 | 3.88 | 4.17 | 3.45 | -0.03 | -0.03 | -0.24 | 1.733 | 1.106 | 86.35 | 20.2 |
| 7.8 | 2.04 | 1.93 | 2.22 | -0.18 | -0.02 | 0.08 | 3.83 | 4.22 | 3.48 | -0.09 | -0.13 | -0.13 | 1.792 | 1.071 | 84.68 | 19.8 |
| 7.9 | 1.52 | 0.94 | 1.76 | -0.11 | 0.27 | -0.01 | 3.97 | 4.76 | 3.81 | -0.10 | -0.03 | -0.12 | 1.705 | 1.226 | 98.17 | 22.7 |
| 8.0 | 1.58 | 1.14 | 1.92 | -0.22 | 0.18 | 0.03 | 4.00 | 4.68 | 3.83 | -0.07 | 0.12 | -0.24 | 1.731 | 1.205 | 97.69 | 22.3 |
| 8.1 | 1.49 | 0.99 | 1.55 | -0.24 | 0.07 | 0.13 | 3.66 | 4.08 | 4.09 | -0.13 | 0.19 | 0.02 | 1.660 | 1.188 | 97.53 | 21.8 |
| 8.2 | 1.42 | 0.68 | 1.27 | -0.16 | -0.02 | 0.07 | 3.54 | 3.92 | 3.89 | -0.26 | 0.08 | -0.14 | 1.593 | 1.188 | 98.73 | 21.7 |
| 8.3 | 1.35 | 0.64 | 0.95 | 0.08 | 0.04 | 0.19 | 3.37 | 3.52 | 3.60 | -0.12 | -0.04 | 0.06 | 1.518 | 1.151 | 96.83 | 20.9 |
| 8.4 | 1.48 | 0.46 | 1.17 | 0.04 | 0.09 | 0.13 | 3.77 | 3.92 | 3.72 | -0.31 | 0.03 | 0.03 | 1.578 | 1.205 | 102.57 | 22.2 |
| 8.5 | 1.77 | 0.84 | 1.29 | 0.02 | -0.19 | 0.11 | 3.39 | 3.38 | 3.32 | 0.01 | 0.06 | 0.07 | 1.566 | 1.073 | 92.47 | 19.3 |
| 8.6 | 1.20 | 0.34 | 1.10 | -0.05 | 0.10 | 0.02 | 3.65 | 3.35 | 3.28 | 0.01 | -0.14 | -0.04 | 1.486 | 1.153 | 100.54 | 21.1 |
| 8.7 | 0.84 | 0.20 | 0.72 | -0.08 | 0.36 | 0.04 | 3.81 | 3.42 | 3.61 | -0.07 | 0.02 | 0.04 | 1.457 | 1.240 | 109.33 | 23.3 |
| 8.8 | 1.32 | 0.46 | 1.17 | -0.06 | 0.04 | 0.19 | 3.81 | 3.13 | 3.37 | -0.21 | 0.12 | 0.08 | 1.509 | 1.138 | 101.54 | 20.7 |
| 8.9 | 0.93 | 0.32 | 0.89 | 0.08 | 0.08 | 0.08 | 3.24 | 2.87 | 3.23 | -0.06 | 0.14 | 0.03 | 1.398 | 1.114 | 100.53 | 20.2 |
| 9.0 | 0.68 | 0.11 | 0.51 | 0.02 | 0.02 | -0.02 | 3.74 | 3.14 | 3.45 | -0.02 | 0.16 | 0.16 | 1.397 | 1.233 | 112.44 | 23.2 |
| 9.1 | 0.81 | 0.24 | 0.77 | -0.07 | 0.00 | -0.05 | 3.35 | 2.89 | 3.16 | -0.01 | 0.00 | -0.02 | 1.377 | 1.136 | 104.80 | 20.8 |
| 9.2 | 0.78 | 0.27 | 0.67 | -0.07 | 0.07 | 0.05 | 3.45 | 2.80 | 3.24 | -0.07 | 0.22 | -0.04 | 1.377 | 1.149 | 107.13 | 21.1 |
| 9.3 | 0.59 | 0.30 | 0.70 | -0.10 | -0.03 | 0.13 | 3.24 | 2.49 | 3.10 | 0.01 | 0.18 | 0.09 | 1.327 | 1.109 | 104.55 | 20.2 |
| 9.4 | 0.45 | 0.27 | 0.48 | -0.18 | -0.07 | 0.03 | 2.93 | 2.27 | 2.85 | -0.20 | 0.11 | 0.03 | 1.247 | 1.076 | 102.56 | 19.8 |
| 9.5 | 0.45 | 0.27 | 0.54 | -0.04 | -0.06 | 0.10 | 3.02 | 2.44 | 2.80 | -0.17 | 0.04 | 0.04 | 1.267 | 1.087 | 104.68 | 19.9 |
| 9.6 | 0.48 | 0.23 | 0.56 | -0.05 | -0.10 | 0.06 | 2.96 | 2.39 | 3.04 | -0.10 | 0.05 | 0.13 | 1.276 | 1.097 | 106.75 | 20.2 |
| 9.7 | 0.43 | 0.19 | 0.26 | 0.01 | -0.06 | 0.01 | 3.08 | 2.30 | 3.00 | -0.22 | 0.06 | 0.07 | 1.246 | 1.121 | 110.20 | 20.9 |
| 9.8 | 0.41 | 0.30 | 0.28 | -0.02 | -0.05 | -0.01 | 2.90 | 2.20 | 2.64 | -0.14 | -0.04 | 0.06 | 1.210 | 1.066 | 105.86 | 19.6 |
| 9.9 | 0.29 | 0.39 | 0.47 | 0.04 | 0.01 | -0.01 | 3.02 | 2.15 | 2.59 | -0.14 | 0.00 | 0.08 | 1.225 | 1.056 | 106.00 | 19.1 |
| 10.0 | 0.17 | 0.35 | 0.45 | 0.01 | -0.02 | -0.04 | 2.66 | 1.98 | 2.60 | -0.10 | -0.02 | 0.02 | 1.175 | 1.026 | 104.04 | 18.7 |
| 10.1 | 0.24 | 0.50 | 0.31 | 0.04 | 0.14 | 0.01 | 2.55 | 2.02 | 2.70 | -0.13 | 0.02 | 0.03 | 1.183 | 1.024 | 104.83 | 18.5 |
| 10.2 | 0.24 | 0.52 | 0.20 | 0.02 | 0.02 | -0.02 | 2.38 | 1.86 | 2.36 | -0.07 | 0.12 | 0.05 | 1.128 | 0.976 | 100.90 | 17.6 |
| 10.3 | 0.28 | 0.48 | 0.18 | -0.03 | -0.03 | 0.00 | 2.47 | 1.99 | 2.43 | -0.08 | 0.14 | -0.02 | 1.147 | 1.002 | 104.57 | 18.2 |
| 10.4 | 0.32 | 0.47 | 0.14 | -0.05 | -0.10 | -0.04 | 2.39 | 1.98 | 2.34 | -0.12 | 0.07 | 0.03 | 1.133 | 0.987 | 104.04 | 17.9 |
| 10.5 | 0.29 | 0.61 | 0.16 | -0.04 | -0.05 | -0.03 | 2.51 | 1.92 | 2.27 | -0.15 | -0.01 | 0.00 | 1.143 | 0.976 | 103.89 | 17.5 |
| 10.6 | 0.17 | 0.51 | 0.18 | 0.03 | -0.07 | 0.02 | 2.35 | 1.91 | 2.14 | -0.20 | 0.06 | -0.03 | 1.105 | 0.966 | 103.78 | 17.5 |
| 10.7 | 0.06 | 0.55 | 0.11 | 0.07 | -0.09 | 0.05 | 2.29 | 1.91 | 2.15 | -0.16 | 0.00 | -0.01 | 1.089 | 0.972 | 105.43 | 18.0 |
| 10.8 | 0.16 | 0.44 | 0.05 | 0.07 | -0.03 | 0.06 | 2.09 | 1.88 | 1.87 | -0.20 | -0.05 | 0.01 | 1.044 | 0.933 | 102.09 | 17.3 |
| 10.9 | 0.14 | 0.35 | 0.19 | 0.17 | -0.04 | 0.07 | 2.15 | 1.60 | 1.85 | -0.08 | 0.03 | 0.06 | 1.026 | 0.910 | 100.56 | 16.7 |
| 11.0 | 0.18 | 0.58 | 0.28 | 0.12 | -0.07 | 0.02 | 2.13 | 1.76 | 1.85 | -0.06 | -0.02 | 0.10 | 1.071 | 0.895 | 99.76 | 15.9 |
| 11.1 | 0.12 | 0.63 | 0.32 | 0.05 | -0.03 | 0.00 | 1.97 | 1.59 | 1.79 | -0.06 | -0.01 | 0.06 | 1.043 | 0.854 | 96.08 | 15.0 |
| 11.2 | 0.10 | 0.61 | 0.21 | 0.09 | -0.07 | 0.00 | 1.77 | 1.67 | 1.73 | -0.06 | -0.06 | 0.07 | 1.015 | 0.849 | 96.43 | 15.3 |
| 11.3 | 0.29 | 0.76 | 0.38 | 0.02 | 0.02 | 0.00 | 1.71 | 1.59 | 1.67 | -0.09 | -0.07 | 0.08 | 1.049 | 0.788 | 90.30 | 13.1 |
| 11.4 | 0.30 | 0.78 | 0.30 | 0.11 | 0.00 | -0.04 | 1.74 | 1.73 | 1.65 | -0.08 | -0.01 | 0.08 | 1.054 | 0.809 | 93.49 | 13.7 |
| 11.5 | 0.31 | 0.75 | 0.39 | 0.08 | 0.03 | -0.05 | 1.61 | 1.63 | 1.44 | -0.05 | 0.00 | 0.04 | 1.029 | 0.759 | 88.45 | 12.5 |
| 11.6 | 0.33 | 0.69 | 0.42 | 0.09 | -0.02 | -0.04 | 1.58 | 1.61 | 1.46 | -0.05 | 0.02 | 0.02 | 1.026 | 0.755 | 88.75 | 12.4 |
| 11.7 | 0.43 | 0.77 | 0.61 | 0.07 | -0.02 | -0.06 | 1.57 | 1.64 | 1.42 | -0.05 | -0.01 | 0.03 | 1.063 | 0.726 | 86.13 | 11.2 |
| 11.8 | 0.50 | 0.81 | 0.66 | 0.05 | -0.01 | -0.07 | 1.56 | 1.64 | 1.52 | -0.08 | -0.01 | 0.02 | 1.087 | 0.725 | 86.66 | 11.0 |
| 11.9 | 0.51 | 0.82 | 0.61 | 0.16 | -0.01 | -0.02 | 1.63 | 1.68 | 1.58 | -0.08 | -0.02 | -0.04 | 1.096 | 0.744 | 89.71 | 11.5 |
| 12.0 | 0.45 | 0.82 | 0.67 | 0.11 | 0.00 | -0.01 | 1.60 | 1.68 | 1.50 | 0.01 | -0.02 | 0.02 | 1.087 | 0.733 | 89.10 | 11.3 |
| 12.1 | 0.43 | 0.79 | 0.64 | 0.09 | -0.04 | -0.04 | 1.60 | 1.86 | 1.65 | -0.02 | 0.02 | 0.03 | 1.104 | 0.771 | 94.61 | 12.2 |
| 12.2 | 0.55 | 0.82 | 0.67 | 0.09 | -0.03 | -0.06 | 1.49 | 1.74 | 1.59 | -0.03 | -0.07 | -0.01 | 1.100 | 0.730 | 90.27 | 11.1 |
| 12.3 | 0.54 | 0.73 | 0.66 | 0.11 | 0.00 | -0.02 | 1.50 | 1.79 | 1.60 | -0.02 | -0.04 | -0.05 | 1.095 | 0.745 | 92.82 | 11.4 |
| 12.4 | 0.54 | 0.69 | 0.58 | 0.14 | 0.02 | 0.03 | 1.50 | 1.76 | 1.57 | 0.02 | -0.04 | -0.03 | 1.077 | 0.746 | 93.78 | 11.6 |
| 12.5 | 0.55 | 0.66 | 0.54 | 0.12 | 0.03 | -0.02 | 1.55 | 1.80 | 1.58 | 0.08 | 0.00 | 0.01 | 1.079 | 0.761 | 96.40 | 12.0 |
| 12.6 | 0.51 | 0.60 | 0.56 | -0.01 | 0.03 | 0.00 | 1.51 | 1.81 | 1.53 | 0.07 | -0.03 | -0.01 | 1.065 | 0.760 | 97.02 | 12.0 |
| 12.7 | 0.58 | 0.64 | 0.59 | 0.02 | 0.04 | -0.01 | 1.47 | 1.80 | 1.48 | -0.03 | -0.01 | 0.02 | 1.072 | 0.739 | 95.14 | 11.4 |
| 12.8 | 0.57 | 0.58 | 0.64 | 0.06 | 0.02 | -0.05 | 1.41 | 1.59 | 1.43 | -0.01 | 0.02 | 0.01 | 1.047 | 0.707 | 91.67 | 10.7 |
| 12.9 | 0.62 | 0.68 | 0.66 | 0.07 | 0.01 | -0.06 | 1.42 | 1.67 | 1.43 | 0.02 | 0.01 | -0.03 | 1.072 | 0.704 | 92.00 | 10.5 |
| 13.0 | 0.55 | 0.61 | 0.62 | 0.05 | 0.04 | -0.04 | 1.37 | 1.68 | 1.47 | 0.02 | 0.03 | -0.05 | 1.052 | 0.716 | 94.40 | 10.9 |
| 13.1 | 0.69 | 0.54 | 0.69 | 0.03 | -0.04 | -0.02 | 1.36 | 1.69 | 1.45 | 0.04 | 0.03 | -0.07 | 1.066 | 0.704 | 93.52 | 10.5 |
| 13.2 | 0.66 | 0.58 | 0.65 | 0.01 | 0.02 | 0.00 | 1.48 | 1.67 | 1.50 | -0.01 | -0.01 | -0.04 | 1.074 | 0.721 | 96.52 | 10.9 |
| 13.5 | 0.82 | 0.57 | 0.66 | 0.09 | 0.05 | 0.03 | 1.45 | 1.65 | 1.51 | 0.01 | 0.00 | -0.02 | 1.088 | 0.708 | 96.89 | 10.6 |
| 14.0 | 0.64 | 0.50 | 0.68 | 0.00 | -0.01 | -0.01 | 1.58 | 1.59 | 1.37 | 0.08 | 0.03 | -0.04 | 1.057 | 0.716 | 101.62 | 10.9 |
| 14.5 | 0.43 | 0.43 | 0.67 | 0.00 | -0.04 | 0.03 | 1.46 | 1.60 | 1.41 | 0.03 | -0.02 | -0.05 | 1.022 | 0.729 | 107.07 | 11.6 |
| 15.0 | 0.49 | 0.28 | 0.60 | -0.02 | 0.00 | 0.05 | 1.22 | 1.42 | 1.28 | 0.03 | 0.00 | -0.05 | 0.959 | 0.682 | 103.75 | 11.0 |
| 15.5 | 0.59 | 0.21 | 0.66 | -0.04 | 0.01 | 0.04 | 1.19 | 1.37 | 1.18 | 0.02 | -0.01 | -0.02 | 0.955 | 0.653 | 102.59 | 10.3 |
| 16.0 | 0.75 | 0.21 | 0.77 | -0.01 | 0.01 | 0.09 | 1.13 | 1.15 | 1.26 | 0.01 | 0.01 | 0.00 | 0.973 | 0.607 | 98.50 | 9.4 |
| 16.5 | 0.68 | 0.17 | 0.71 | -0.01 | 0.01 | 0.09 | 1.14 | 1.00 | 1.24 | -0.02 | -0.03 | 0.06 | 0.938 | 0.600 | 100.35 | 9.7 |
| 17.0 | 0.76 | 0.26 | 0.67 | -0.06 | -0.02 | 0.06 | 1.16 | 0.94 | 1.23 | 0.04 | -0.01 | 0.04 | 0.951 | 0.583 | 100.38 | 8.9 |
| 17.5 | 0.78 | 0.27 | 0.72 | -0.02 | 0.01 | 0.08 | 1.27 | 0.82 | 1.33 | 0.00 | 0.00 | 0.04 | 0.967 | 0.589 | 104.55 | 9.1 |
| 18.0 | 0.73 | 0.32 | 0.62 | -0.04 | 0.02 | 0.06 | 1.37 | 0.76 | 1.34 | -0.03 | 0.04 | 0.11 | 0.959 | 0.602 | 109.81 | 9.3 |
| 18.5 | 0.58 | 0.40 | 0.52 | 0.00 | 0.01 | 0.01 | 1.27 | 0.75 | 1.30 | -0.04 | 0.01 | 0.12 | 0.926 | 0.597 | 111.98 | 9.1 |
| 19.0 | 0.41 | 0.41 | 0.45 | -0.02 | -0.02 | 0.01 | 1.25 | 0.66 | 1.21 | -0.01 | -0.01 | 0.07 | 0.879 | 0.591 | 113.76 | 9.4 |
| 19.5 | 0.48 | 0.44 | 0.40 | -0.01 | -0.01 | -0.01 | 1.24 | 0.66 | 1.17 | -0.01 | 0.00 | 0.07 | 0.883 | 0.580 | 114.59 | 9.1 |
| 20.0 | 0.35 | 0.52 | 0.41 | -0.02 | 0.04 | 0.00 | 1.18 | 0.63 | 1.18 | -0.04 | 0.00 | 0.05 | 0.870 | 0.573 | 116.12 | 9.0 |
| 20.5 | 0.34 | 0.56 | 0.37 | 0.00 | 0.00 | -0.03 | 1.09 | 0.64 | 1.10 | -0.03 | 0.00 | 0.03 | 0.855 | 0.553 | 114.80 | 8.7 |
| 21.0 | 0.31 | 0.57 | 0.27 | -0.03 | 0.01 | -0.05 | 1.00 | 0.64 | 0.99 | -0.02 | -0.02 | 0.06 | 0.818 | 0.536 | 114.08 | 9.0 |
| 21.5 | 0.36 | 0.64 | 0.36 | 0.00 | 0.01 | -0.06 | 0.98 | 0.66 | 0.98 | -0.05 | 0.00 | 0.06 | 0.846 | 0.516 | 112.39 | 8.0 |
| 22.0 | 0.16 | 0.52 | 0.13 | -0.01 | 0.01 | -0.03 | 1.04 | 0.72 | 0.98 | -0.02 | 0.01 | 0.05 | 0.781 | 0.585 | 130.47 | 11.3 |
| 22.5 | 0.14 | 0.54 | 0.20 | 0.02 | -0.01 | -0.04 | 0.95 | 0.82 | 0.93 | -0.05 | 0.01 | 0.01 | 0.786 | 0.571 | 130.18 | 10.9 |
| 23.0 | 0.12 | 0.36 | 0.10 | -0.01 | 0.02 | -0.04 | 0.80 | 0.76 | 0.78 | 0.01 | -0.02 | 0.00 | 0.706 | 0.552 | 128.60 | 12.4 |
| 23.5 | 0.13 | 0.40 | 0.13 | 0.02 | -0.01 | -0.04 | 0.64 | 0.59 | 0.66 | -0.03 | 0.00 | -0.01 | 0.667 | 0.472 | 112.53 | 11.5 |
| 24.0 | 0.19 | 0.40 | 0.17 | 0.02 | -0.01 | -0.03 | 0.60 | 0.58 | 0.59 | -0.02 | 0.02 | -0.02 | 0.668 | 0.441 | 107.23 | 10.5 |

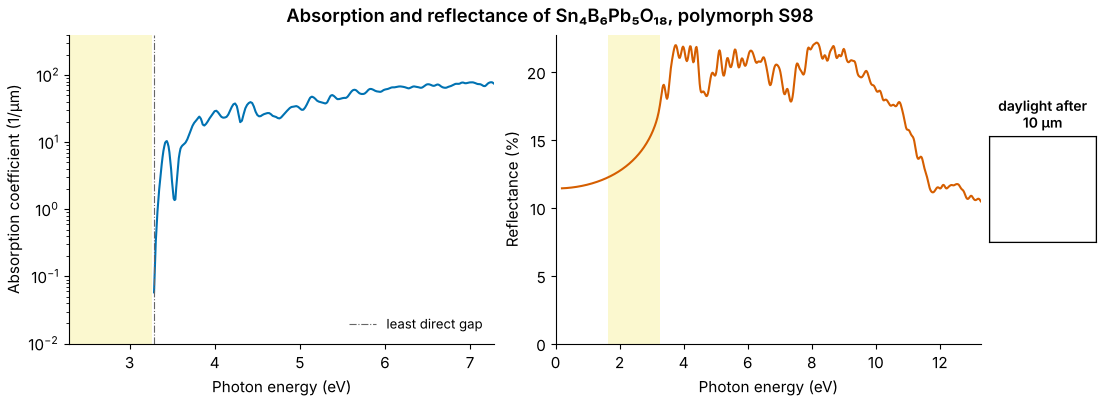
The absorption coefficient of the mean permittivity (left), and the reflectance face on as a mean over polarisations, smoothed by 0.05 eV (middle), moved up by 0.59 eV to HSE06's gap. Yellow marks the visible range. The square is the colour of daylight after 10 µm of the crystal, with no loss to reflection.

Daylight that has passed 10 µm of the crystal has the CIELAB coordinates L* 100, a* 0, b* 0, which is colourless. With no shift it has L* 100, a* -21, b* 47, which is yellow-green. Daylight and the eye are the CIE's standards, D65 and the observer of 1931. Excitons, which are left out, absorb below the gap, and so could colour it.

These are the most prominent peaks of the mean ε₂ between bands below 13 eV, after smoothing by 0.1 eV. The shares are those of the transitions within 0.25 eV of each, by the shells on which they start and end.

| Energy (eV) | ε₂ | Largest shares |
| --- | --- | --- |
| 4.24 | 3.23 | O p → Pb p 14%, O p → Sn p 13% and O p → O p 13% |
| 6.10 | 4.31 | O p → Pb p 23%, O p → O p 16% and O p → Sn p 12% |
| 7.92 | 4.04 | O p → Pb p 28%, O p → O p 18% and O p → Sn p 12% |

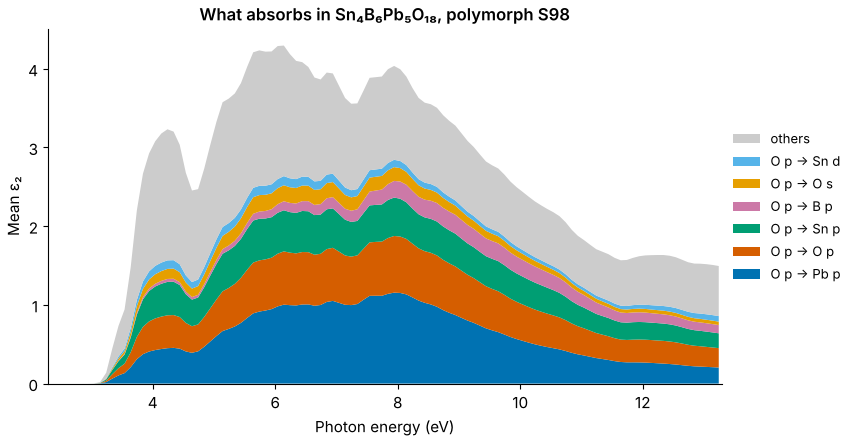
The mean ε₂, moved up by 0.59 eV to HSE06's gap, smoothed by 0.1 eV and split by the shells on which its transitions start and end. The shares are those at the coarser mesh's points, by the states' weights in the atoms' spheres.

#### Energy loss and films

A fast electron loses energy in proportion to −Im(1/ε), which peaks at a plasmon, where ε₁ passes through zero. A peak at which ε₁ stays far from zero comes from transitions between bands, and the main plasmon can lie above the range shown. Local fields, which are left out, move such peaks, and transitions above 30 eV count here only by their static part. The curve is highest near the end of its range, and isn't reliable there, since local fields can damp such a rise strongly and the calculated bands are running out.

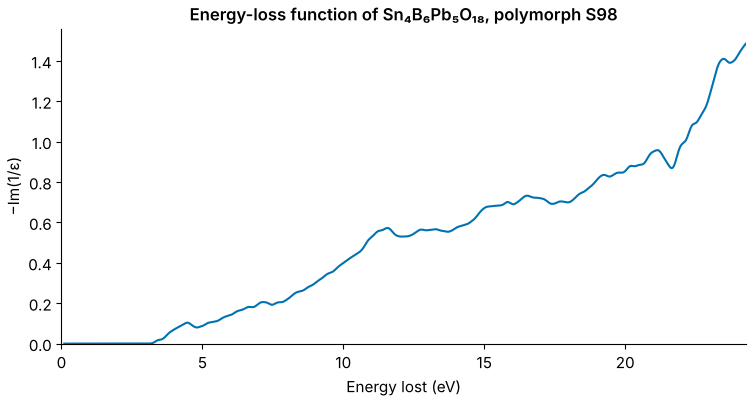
The loss function of the mean permittivity, as fast electrons would see it at small angles, moved up by 0.59 eV to HSE06's gap, smoothed by 0.1 eV.

A free-standing film of thickness d passes the share |(1 − r²) e^(iδ) / (1 − r² e^(2iδ))|² of the light, with r = (√ε − 1)/(√ε + 1) and δ = 2π √ε d/λ. The table gives it in %, for the mean permittivity.

| Wavelength (nm) | 50 nm | 200 nm | 1000 nm |
| --- | --- | --- | --- |
| 193 | 3.2 | 0.0 | 0.0 |
| 248 | 15.6 | 0.1 | 0.0 |
| 355 | 51.6 | 33.8 | 2.3 |
| 405 | 54.1 | 63.4 | 52.8 |
| 486 | 57.8 | 79.5 | 100.0 |
| 589 | 64.2 | 60.3 | 80.4 |
| 656 | 68.1 | 71.9 | 62.7 |
| 1064 | 83.6 | 79.0 | 88.9 |
| 1550 | 91.3 | 62.9 | 66.3 |
| 2500 | 96.4 | 70.1 | 66.4 |

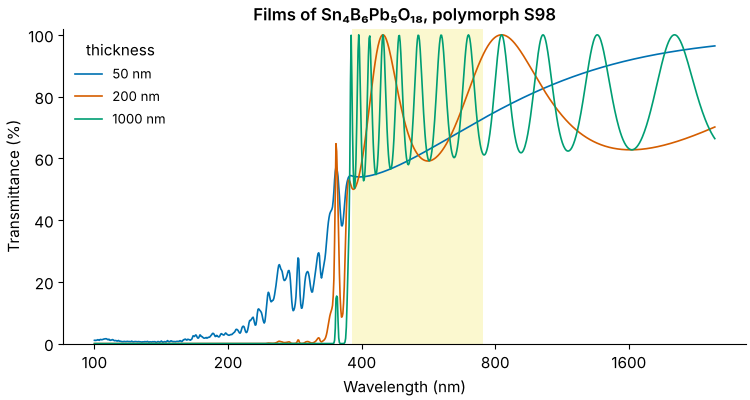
The transmittance of free-standing films of fine grains, with their interference fringes, moved up by 0.59 eV to HSE06's gap. Yellow marks the visible range.

#### Refractive index

Under the gap the principal indices are the roots of the tensor's eigenvalues, and the birefringence is the greatest less the least. The lattice's part, which lowers the index in the infrared, is left out.

| Wavelength (nm) | Least | Middle | Greatest | Mean | Birefringence |
| --- | --- | --- | --- | --- | --- |
| 405 | 2.098 | 2.353 | 2.505 | 2.319 | 0.407 |
| 486 | 2.030 | 2.206 | 2.315 | 2.184 | 0.285 |
| 589 | 1.991 | 2.139 | 2.228 | 2.119 | 0.237 |
| 656 | 1.977 | 2.116 | 2.199 | 2.097 | 0.222 |
| 1064 | 1.942 | 2.064 | 2.134 | 2.047 | 0.192 |
| 1550 | 1.932 | 2.049 | 2.116 | 2.032 | 0.184 |
| 2500 | 1.927 | 2.041 | 2.106 | 2.025 | 0.180 |
| 5000 | 1.924 | 2.038 | 2.102 | 2.021 | 0.178 |

The Abbe number is (n₅₈₉ − 1)/(n₄₈₆ − n₆₅₆) = 1.1193/0.08682 = 13. Infrared phonons and excitons, which are missing, would both lower it.

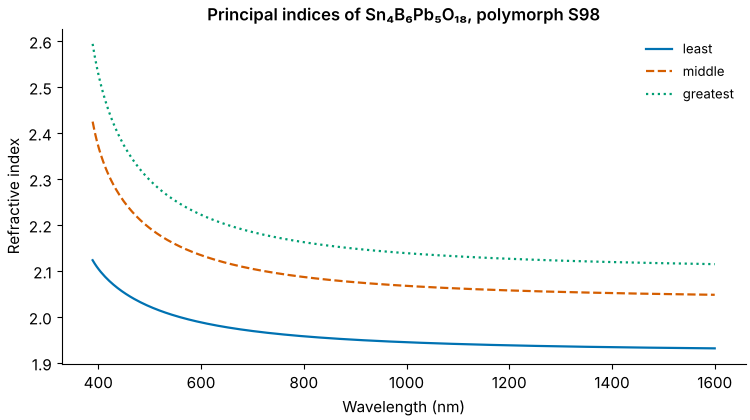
The three principal refractive indices where the crystal doesn't absorb by direct transitions, moved up by 0.59 eV to HSE06's gap. The lattice's part is left out.

Up to 2.47 eV the mean permittivity fits Sellmeier's form n² = 2.4620 + 1.6250 λ²/(λ² − 0.07053), with λ in µm, and misses by 4.2e-04 as a root mean square. From it come the group index, n − λ dn/dλ, and the dispersion of the group velocity, λ³/(2πc²) d²n/dλ². The lattice's part, which turns the dispersion negative in the infrared, is left out.

| Wavelength (nm) | Index | Group index | Dispersion (fs²/mm) |
| --- | --- | --- | --- |
| 589 | 2.122 | 2.367 | 999 |
| 656 | 2.099 | 2.280 | 780 |
| 1064 | 2.048 | 2.104 | 343 |
| 1550 | 2.034 | 2.059 | 212 |
| 2500 | 2.026 | 2.035 | 125 |

#### Excitons

The gap is indirect, so this is the exciton between the two band edges, and not the one that light makes directly. The band structure's run gave the edges' curvatures along x, y and z, as inverse masses in units of the free electron's: 0.814, 0.829, 0.388 for holes and 0.856, 0.504, 0.698 for electrons. Their means are 0.677 and 0.686, so the reduced mass is μ = 1/(0.677 + 0.686) = 0.734. With the electronic permittivity ε = 4.09, the hydrogen model binds an exciton by 13.606 eV × μ/ε² = 598 meV, at a radius of 0.529 Å × ε/μ = 2.9 Å. That radius is under 8 Å, the least at which the model is trusted here, so the number only says that the exciton is tightly bound.

#### As a solar absorber

A film of thickness d with a mirror behind it absorbs the share 1 − exp(−2αd) of each energy in the standard spectrum AM1.5G (ASTM G173, 1000 W/m²), which gives its short-circuit current J. Its dark current is taken as the emission of a perfect absorber with its gap of 2.7104 eV, without spin–orbit coupling, at 300 K: J₀ = 2πq (kT)³ (x² + 2x + 2) exp(−x)/(h³c²) = 8.99e-40 mA/cm², with q the electron's charge and x the gap over kT. So a weak edge lowers the current, and isn't allowed to raise the open-circuit voltage, V = kT ln(J/J₀ + 1)/q. The efficiency is the greatest power on the diode's curve, J × V × the fill factor, over the sunlight's. All the sunlight above the gap would give 3.9 mA/cm² and 8.6%, which is Shockley and Queisser's limit. Defects, reflection and transport are left out.

| Thickness (nm) | J (mA/cm²) | Share of the light above the gap (%) | V (V) | Fill factor | Efficiency (%) |
| --- | --- | --- | --- | --- | --- |
| 50 | 0.40 | 10 | 2.301 | 0.939 | 0.9 |
| 100 | 0.54 | 14 | 2.309 | 0.939 | 1.2 |
| 200 | 0.66 | 17 | 2.314 | 0.939 | 1.4 |
| 500 | 0.75 | 19 | 2.317 | 0.939 | 1.6 |
| 1000 | 0.80 | 20 | 2.318 | 0.939 | 1.7 |
| 2000 | 0.82 | 21 | 2.319 | 0.939 | 1.8 |
| 5000 | 0.84 | 22 | 2.320 | 0.939 | 1.8 |

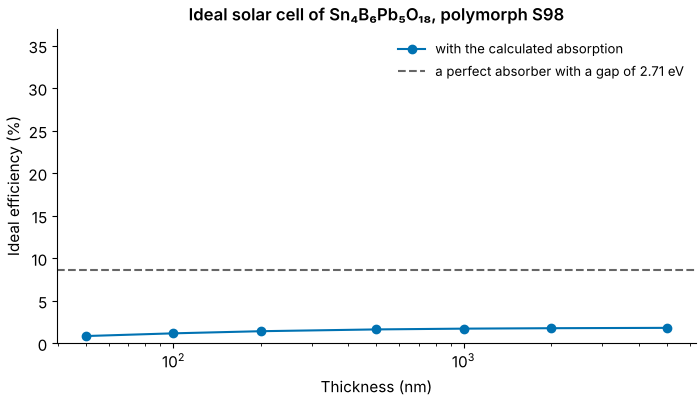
An ideal solar cell's efficiency against the film's thickness, with two passes of the light and a perfect absorber's dark current.

#### Error bars

Each value was found again from the coarser mesh's spectrum, and with the gap raised by its own error bar. Its error bar is the root of the sum of the two changes' squares. That covers the sampling of the Brillouin zone alone. The last column has each value with r²SCAN+rVV10's own gap, and so shows how much it hangs on the functional. Neither covers excitons, local fields or the lattice's motion.

|  | Finer mesh | Coarser mesh | Gap raised by its error bar | ± | With no shift |
| --- | --- | --- | --- | --- | --- |
| Mean electronic permittivity after the shift | 4.087 | 4.098 | 4.078 | 0.015 | 4.377 |
| Least principal permittivity | 3.700 | 3.709 | 3.693 | 0.011 | 3.926 |
| Greatest principal permittivity | 4.412 | 4.430 | 4.402 | 0.021 | 4.761 |
| Mean index at 589 nm | 2.1193 | 2.1234 | 2.1159 | 0.0053 | 2.2447 |
| Birefringence at 589 nm without local fields | 0.2370 | 0.2407 | 0.2353 | 0.0040 | 0.3140 |
| Abbe number | 12.9 | 12.7 | 13.1 | 0.3 | 7.0 |
| Energy at which absorption first reaches 1 per µm (eV) | 3.329 | 3.310 | 3.349 | 0.028 | 2.745 |
| Absorption 0.5 eV above the least direct gap (1/µm) | 21.47 | 27.29 | 21.58 | 5.83 | 17.84 |
| Absorption 1 eV above the least direct gap (1/µm) | 23.73 | 17.86 | 23.83 | 5.86 | 19.10 |
| Ideal solar efficiency of a 500 nm film (%) | 1.64 | 1.52 | 1.56 | 0.14 | 5.80 |
| Ideal solar efficiency of a 2 µm film (%) | 1.78 | 1.65 | 1.71 | 0.15 | 6.34 |
| Solar limit of a perfect absorber with the same gap (%) | 8.64 | 8.64 | 8.29 | 0.35 | 20.28 |
| Reflectance at 589 nm (%) | 12.87 | 12.93 | 12.82 | 0.08 | 14.70 |

The error bar of HSE06's gaps is the 0.0198 eV between its two meshes, and covers the mesh alone.

#### Limits

The least gap is 0.58 eV under the least direct one, and absorption between the two, which needs a phonon, is left out.

The shift rests on HSE06. Another hybrid can give another gap, which the error bars don't cover.

The exciton's radius is too small for the hydrogen model, so its binding is only a rough size.

Local fields differ between the axes, so they can change the birefringence by far more than its error bar here. A self-consistent response to a field includes them, and this spectrum doesn't.



Further known sources of error: the limited number of empty bands.

## Carrier masses of Sn4B6Pb5O18 (S98)

The bands are VASP's, in r²SCAN, with a Hubbard U where the polymorph has one.

The values are those of state S98, which stands for the polymorph.

### The bands

The cell, in Å, is the one relaxed in r²SCAN+rVV10, with 33 atoms. Tensors below are in its Cartesian frame, directions in square brackets are the nearest short multiples of its vectors, within 8°, and k-points are fractions of its reciprocal vectors.

```
    5.0147     0.0114    -0.0076
    2.2848     8.1005     0.0203
    2.4259     2.1457    12.9960
```

The density was found in r²SCAN without spin–orbit coupling, in VASP, with plane waves to 500 eV on a 6×4×2 mesh. rVV10, which serves the forces, is left out.

VASP printed these iterations, with the energy, its change and the residuals:

```
       N       E                     dE             d eps       ncg     rms          rms(c)
DAV:   1    -0.594253787280E+03   -0.59425E+03   -0.63146E+00 14080   0.267E+01    0.205E+00
DAV:   2    -0.594353491378E+03   -0.99704E-01   -0.12098E+00 18024   0.955E+00    0.133E+00
DAV:   3    -0.594360749652E+03   -0.72583E-02   -0.15742E-01 17816   0.515E+00    0.685E-01
DAV:   4    -0.594371514037E+03   -0.10764E-01   -0.63038E-02 17904   0.182E+00    0.283E-01
DAV:   5    -0.594370784209E+03    0.72983E-03   -0.90285E-03 17880   0.121E+00    0.151E-01
DAV:   6    -0.594370617568E+03    0.16664E-03   -0.52227E-03 16296   0.505E-01    0.765E-02
DAV:   7    -0.594370718472E+03   -0.10090E-03   -0.83332E-04 13304   0.365E-01    0.332E-02
DAV:   8    -0.594370512333E+03    0.20614E-03   -0.18655E-04  8016   0.238E-01    0.121E-02
DAV:   9    -0.594370556459E+03   -0.44126E-04   -0.44993E-05  7280   0.147E-01    0.491E-03
DAV:  10    -0.594370559898E+03   -0.34392E-05   -0.32668E-05  7160   0.108E-01
   1 F= -.59437056E+03 E0= -.59437056E+03  d E =-.189721-101
```

Transport needs the bands' slopes within a few kT of each edge, which a uniform mesh smooths over where a valley is narrow. So the levels were found on an 8×6×4 mesh, and its spacing was then halved, up to three times, wherever a band bends sharply near an edge. That gave 211 distinct k-points, 100 of them on the uniform mesh. 4 valence and 5 conduction bands come within 1.2 eV of the edges, and BoltzTraP2 fitted each by a Fourier series that reaches 96 Å in real space. The density, the levels and the fit took 8616 s on 16 CPUs (AMD EPYC).

These are the levels in eV that VASP returned at the 160 k-points that come nearest to either edge, with the nearest first. V1 is the highest valence level and C1 the lowest conduction level.

| k | V3 | V2 | V1 | C1 | C2 | C3 |
| --- | --- | --- | --- | --- | --- | --- |
| (0, 0.5, 0) | 1.5436 | 1.7062 | 2.4779 | 5.2760 | 5.7068 | 5.8490 |
| (0.438, −0.333, 0.25) | 1.3558 | 1.5613 | 1.8106 | 4.6332 | 5.1872 | 5.4648 |
| (0.438, −0.25, 0.25) | 1.3565 | 1.5663 | 1.8085 | 4.6365 | 5.2151 | 5.4747 |
| (0, 0.5, 0.125) | 1.4726 | 1.7774 | 2.4698 | 5.2880 | 5.6986 | 5.8524 |
| (0.438, −0.333, 0.375) | 1.3509 | 1.5259 | 1.8364 | 4.6382 | 5.1713 | 5.5521 |
| (0.438, −0.25, 0.375) | 1.3645 | 1.5361 | 1.8274 | 4.6414 | 5.1915 | 5.5547 |
| (0.5, 0.333, −0.375) | 1.3562 | 1.4783 | 1.8299 | 4.6456 | 5.1255 | 5.4922 |
| (0.438, −0.417, 0.25) | 1.3378 | 1.5652 | 1.8158 | 4.6482 | 5.1438 | 5.4493 |
| (0, 0.417, −0.125) | 1.4553 | 1.7612 | 2.4591 | 5.2815 | 5.7166 | 5.8387 |
| (0, 0.417, 0) | 1.5408 | 1.7007 | 2.4587 | 5.2656 | 5.6921 | 5.8723 |
| (0.5, 0.333, −0.25) | 1.3544 | 1.5067 | 1.8069 | 4.6491 | 5.1118 | 5.4518 |
| (0.5, 0.25, −0.375) | 1.3570 | 1.5055 | 1.8208 | 4.6518 | 5.1490 | 5.4895 |
| (0.062, 0.5, 0) | 1.5427 | 1.7038 | 2.4516 | 5.2543 | 5.6437 | 5.8135 |
| (0.5, 0.25, −0.25) | 1.3444 | 1.5265 | 1.8049 | 4.6569 | 5.1326 | 5.4685 |
| (0.062, −0.417, 0.125) | 1.5005 | 1.7428 | 2.4494 | 5.2533 | 5.6481 | 5.7981 |
| (0.438, −0.167, 0.25) | 1.3345 | 1.5776 | 1.8088 | 4.6583 | 5.2157 | 5.4704 |
| (0, 0.5, 0.25) | 1.3724 | 1.8825 | 2.4482 | 5.3207 | 5.6817 | 5.8528 |
| (0.062, −0.417, 0) | 1.5431 | 1.7130 | 2.4479 | 5.2419 | 5.6547 | 5.7923 |
| (0.375, −0.25, 0.25) | 1.3219 | 1.7082 | 1.8212 | 4.6598 | 5.2416 | 5.5923 |
| (0.5, 0.417, −0.25) | 1.3563 | 1.4773 | 1.8149 | 4.6620 | 5.0740 | 5.4322 |
| (0.062, 0.5, 0.125) | 1.5132 | 1.7453 | 2.4451 | 5.2660 | 5.6102 | 5.8458 |
| (0.375, −0.333, 0.25) | 1.3198 | 1.7085 | 1.8252 | 4.6626 | 5.2190 | 5.5735 |
| (0.438, −0.167, 0.375) | 1.3547 | 1.5561 | 1.8181 | 4.6632 | 5.1874 | 5.5385 |
| (0, 0.417, −0.25) | 1.3439 | 1.8582 | 2.4442 | 5.3177 | 5.7174 | 5.8187 |
| (0, 0.417, 0.125) | 1.4841 | 1.7803 | 2.4437 | 5.2742 | 5.6686 | 5.8938 |
| (0.062, 0.5, −0.125) | 1.4424 | 1.7930 | 2.4424 | 5.2659 | 5.6586 | 5.7949 |
| (0.438, −0.333, 0.125) | 1.3500 | 1.5768 | 1.7953 | 4.6660 | 5.1065 | 5.4845 |
| (0.5, 0.333, 0.5) | 1.3557 | 1.4601 | 1.8490 | 4.6679 | 5.0874 | 5.5970 |
| (0.5, 0.5, 0.5) | 1.3328 | 1.4126 | 1.8578 | 4.6713 | 5.0657 | 5.5556 |
| (0.062, −0.417, 0.25) | 1.3956 | 1.8408 | 2.4360 | 5.2868 | 5.6169 | 5.8181 |
| (0.438, −0.25, 0.125) | 1.3378 | 1.5759 | 1.8027 | 4.6719 | 5.1304 | 5.5143 |
| (0.375, −0.167, 0.25) | 1.3236 | 1.7078 | 1.8191 | 4.6726 | 5.2467 | 5.5955 |
| (0.375, −0.25, 0.375) | 1.3216 | 1.6797 | 1.8449 | 4.6740 | 5.2168 | 5.6486 |
| (0.375, −0.333, 0.375) | 1.3149 | 1.6782 | 1.8527 | 4.6749 | 5.2064 | 5.6414 |
| (0.062, −0.417, −0.125) | 1.4584 | 1.8087 | 2.4322 | 5.2544 | 5.6414 | 5.7976 |
| (0.5, 0.167, −0.375) | 1.3552 | 1.5197 | 1.8142 | 4.6766 | 5.1491 | 5.4735 |
| (0.438, −0.417, 0.125) | 1.3436 | 1.5869 | 1.7918 | 4.6767 | 5.0711 | 5.4520 |
| (0.375, −0.417, 0.25) | 1.3249 | 1.7086 | 1.8306 | 4.6800 | 5.1873 | 5.5490 |
| (0.062, 0.5, 0.25) | 1.4195 | 1.8521 | 2.4251 | 5.2996 | 5.5737 | 5.8723 |
| (0.5, 0.167, −0.25) | 1.3423 | 1.5320 | 1.8079 | 4.6847 | 5.1292 | 5.4650 |
| (0.375, −0.25, 0.125) | 1.3097 | 1.7277 | 1.8035 | 4.6848 | 5.2112 | 5.5434 |
| (0, 0.5, 0.375) | 1.3087 | 1.9646 | 2.4222 | 5.3615 | 5.6692 | 5.8326 |
| (0.375, −0.333, 0.125) | 1.3147 | 1.7305 | 1.8006 | 4.6866 | 5.1811 | 5.5204 |
| (0.5, 0.333, −0.125) | 1.3405 | 1.5282 | 1.7945 | 4.6867 | 5.0229 | 5.4993 |
| (0.062, 0.5, −0.25) | 1.3430 | 1.8916 | 2.4204 | 5.2971 | 5.6464 | 5.7893 |
| (0, 0.417, 0.25) | 1.3940 | 1.8879 | 2.4195 | 5.3054 | 5.6569 | 5.8885 |
| (0, 0.417, −0.375) | 1.2855 | 1.9396 | 2.4191 | 5.3592 | 5.6922 | 5.8115 |
| (0.5, 0.5, 0.25) | 1.3397 | 1.4591 | 1.8270 | 4.6887 | 5.0344 | 5.4208 |
| (0.375, −0.167, 0.375) | 1.3259 | 1.6827 | 1.8360 | 4.6897 | 5.2111 | 5.6412 |
| (0.438, −0.083, 0.25) | 1.3459 | 1.5896 | 1.8112 | 4.6905 | 5.1948 | 5.4491 |
| (0.438, 0.333, −0.375) | 1.3681 | 1.5923 | 1.8184 | 4.6908 | 5.0873 | 5.4919 |
| (0.438, −0.167, 0.125) | 1.3209 | 1.5812 | 1.8107 | 4.6929 | 5.1378 | 5.5127 |
| (0.5, 0.417, −0.125) | 1.3543 | 1.5092 | 1.7933 | 4.6947 | 4.9959 | 5.4574 |
| (0.375, −0.167, 0.125) | 1.3267 | 1.7229 | 1.8100 | 4.6950 | 5.2295 | 5.5434 |
| (0.375, −0.083, 0.25) | 1.3652 | 1.7073 | 1.8195 | 4.6950 | 5.2374 | 5.5744 |
| (0.062, −0.417, 0.375) | 1.3230 | 1.9283 | 2.4121 | 5.3311 | 5.5800 | 5.8187 |
| (0.438, −0.083, 0.375) | 1.3415 | 1.5779 | 1.8114 | 4.6962 | 5.1621 | 5.5151 |
| (0.5, 0.167, 0.5) | 1.3708 | 1.5072 | 1.8267 | 4.6970 | 5.1066 | 5.5415 |
| (0, 0.5, 0.5) | 1.2907 | 1.9968 | 2.4095 | 5.3821 | 5.6660 | 5.8127 |
| (0.5, 0.25, −0.125) | 1.3328 | 1.5376 | 1.8025 | 4.6988 | 5.0358 | 5.5469 |
| (0.062, −0.417, −0.25) | 1.3681 | 1.9092 | 2.4081 | 5.2878 | 5.6209 | 5.7961 |
| (0, 0.333, −0.25) | 1.3172 | 1.8189 | 2.4075 | 5.2953 | 5.7424 | 5.8139 |
| (0.438, 0.25, −0.375) | 1.3805 | 1.6156 | 1.8070 | 4.7001 | 5.0977 | 5.4991 |
| (0.375, −0.417, 0.125) | 1.3260 | 1.7316 | 1.8026 | 4.7006 | 5.1453 | 5.4937 |
| (0.438, 0.333, −0.25) | 1.3622 | 1.6139 | 1.7968 | 4.7008 | 5.0545 | 5.4788 |
| (0, 0.333, 0) | 1.5315 | 1.6858 | 2.4040 | 5.2364 | 5.6770 | 5.9006 |
| (0.375, 0.5, 0.25) | 1.3480 | 1.7087 | 1.8364 | 4.7041 | 5.1617 | 5.5225 |
| (0.062, 0.5, 0.375) | 1.3462 | 1.9408 | 2.3997 | 5.3429 | 5.5501 | 5.8557 |
| (0.375, −0.083, 0.125) | 1.3744 | 1.7165 | 1.8186 | 4.7118 | 5.2344 | 5.5166 |
| (0.5, 0.083, −0.375) | 1.3571 | 1.5238 | 1.8116 | 4.7119 | 5.1258 | 5.4537 |
| (0.438, 0.25, −0.25) | 1.3751 | 1.6289 | 1.7942 | 4.7120 | 5.0618 | 5.5086 |
| (0.375, −0.333, 0.5) | 1.3161 | 1.6519 | 1.8703 | 4.7158 | 5.1776 | 5.5234 |
| (0.375, −0.083, 0.375) | 1.3618 | 1.6869 | 1.8288 | 4.7159 | 5.1916 | 5.6289 |
| (0.375, 0, 0.25) | 1.4129 | 1.7062 | 1.8236 | 4.7177 | 5.2199 | 5.5409 |
| (0.438, 0, 0.25) | 1.3890 | 1.5990 | 1.8167 | 4.7203 | 5.1649 | 5.4241 |
| (0.5, 0.083, −0.25) | 1.3666 | 1.5285 | 1.8135 | 4.7237 | 5.1061 | 5.4417 |
| (0.312, −0.167, 0.25) | 1.4111 | 1.7309 | 1.9398 | 4.7245 | 5.2876 | 5.7018 |
| (0.312, −0.25, 0.25) | 1.4020 | 1.7365 | 1.9494 | 4.7247 | 5.2707 | 5.7044 |
| (0.438, 0, 0.375) | 1.3778 | 1.5950 | 1.8105 | 4.7253 | 5.1315 | 5.4993 |
| (0.438, 0.167, −0.375) | 1.3879 | 1.6154 | 1.8037 | 4.7271 | 5.0919 | 5.4917 |
| (0.375, 0, 0.125) | 1.4195 | 1.7097 | 1.8287 | 4.7282 | 5.2239 | 5.4817 |
| (0.5, 0.167, −0.125) | 1.3570 | 1.5362 | 1.8124 | 4.7283 | 5.0336 | 5.5504 |
| (0.125, 0.5, 0) | 1.5340 | 1.7003 | 2.3757 | 5.1720 | 5.5093 | 5.7523 |
| (0.375, 0.083, 0.25) | 1.4425 | 1.7053 | 1.8310 | 4.7334 | 5.1993 | 5.5115 |
| (0.312, −0.083, 0.25) | 1.4300 | 1.7261 | 1.9274 | 4.7339 | 5.2920 | 5.6894 |
| (0.375, 0.5, 0.5) | 1.3468 | 1.6659 | 1.8639 | 4.7351 | 5.1456 | 5.5286 |
| (0.312, −0.167, 0.125) | 1.4177 | 1.7539 | 1.9263 | 4.7353 | 5.2879 | 5.6423 |
| (0.5, 0, 0.5) | 1.3637 | 1.5217 | 1.8121 | 4.7361 | 5.0896 | 5.4907 |
| (0.375, 0.333, 0.25) | 1.4148 | 1.7085 | 1.8450 | 4.7368 | 5.1539 | 5.4865 |
| (0.438, 0.083, 0.375) | 1.4027 | 1.6048 | 1.8168 | 4.7369 | 5.1087 | 5.5002 |
| (0.312, −0.333, 0.25) | 1.3987 | 1.7412 | 1.9541 | 4.7370 | 5.2452 | 5.6938 |
| (0.438, 0.083, 0.25) | 1.4149 | 1.6045 | 1.8255 | 4.7372 | 5.1344 | 5.4089 |
| (0.312, −0.083, 0.125) | 1.4388 | 1.7499 | 1.9164 | 4.7388 | 5.3058 | 5.6176 |
| (0.312, −0.25, 0.125) | 1.4032 | 1.7520 | 1.9377 | 4.7390 | 5.2590 | 5.6494 |
| (0.375, −0.167, 0.5) | 1.3373 | 1.6627 | 1.8498 | 4.7397 | 5.1650 | 5.5396 |
| (0.125, −0.333, 0.25) | 1.4327 | 1.7905 | 2.3674 | 5.1442 | 5.5418 | 5.7476 |
| (0.375, 0.167, 0.25) | 1.4502 | 1.7056 | 1.8392 | 4.7407 | 5.1798 | 5.4927 |
| (0.375, 0, 0.375) | 1.4082 | 1.6927 | 1.8251 | 4.7409 | 5.1672 | 5.6237 |
| (0.5, 0.5, 0) | 1.3527 | 1.5111 | 1.7879 | 4.7417 | 4.9186 | 5.4583 |
| (0, 0.333, 0.5) | 1.2876 | 1.9374 | 2.3655 | 5.3574 | 5.6856 | 5.8060 |
| (0.5, 0.333, 0.25) | 1.3531 | 1.4781 | 1.8470 | 4.7421 | 5.0007 | 5.4141 |
| (0, 0.333, 0.25) | 1.4051 | 1.8714 | 2.3633 | 5.2781 | 5.6529 | 5.8970 |
| (0.438, 0.167, −0.25) | 1.3879 | 1.6189 | 1.8018 | 4.7445 | 5.0516 | 5.5116 |
| (0.375, −0.333, 0) | 1.2946 | 1.7137 | 1.8110 | 4.7462 | 5.0955 | 5.5148 |
| (0.125, −0.333, 0) | 1.5373 | 1.7316 | 2.3610 | 5.1296 | 5.5225 | 5.7332 |
| (0.312, 0, 0.125) | 1.4591 | 1.7411 | 1.9114 | 4.7470 | 5.3064 | 5.5882 |
| (0.312, 0, 0.25) | 1.4539 | 1.7236 | 1.9156 | 4.7484 | 5.2835 | 5.6766 |
| (0.375, 0.333, 0.5) | 1.4028 | 1.7090 | 1.8307 | 4.7514 | 5.1177 | 5.5675 |
| (0.312, −0.333, 0.125) | 1.3959 | 1.7459 | 1.9470 | 4.7514 | 5.2259 | 5.6334 |
| (0.5, 0.333, 0) | 1.3276 | 1.5265 | 1.8035 | 4.7521 | 4.9312 | 5.5100 |
| (0.125, 0.5, 0.25) | 1.4704 | 1.8051 | 2.3540 | 5.2126 | 5.4418 | 5.7796 |
| (0.375, −0.167, 0) | 1.3418 | 1.7107 | 1.8217 | 4.7543 | 5.1518 | 5.5311 |
| (0.375, 0.083, 0.375) | 1.4369 | 1.7005 | 1.8250 | 4.7548 | 5.1468 | 5.6338 |
| (0.5, 0, 0.25) | 1.3893 | 1.5223 | 1.8210 | 4.7586 | 5.0756 | 5.4169 |
| (0.312, −0.417, 0.25) | 1.4011 | 1.7443 | 1.9533 | 4.7587 | 5.2194 | 5.6696 |
| (0.375, 0.5, 0) | 1.3452 | 1.7296 | 1.8008 | 4.7589 | 5.0507 | 5.4639 |
| (0.375, 0.333, −0.25) | 1.3914 | 1.7342 | 1.7995 | 4.7631 | 5.0801 | 5.4854 |
| (0.438, 0.083, −0.375) | 1.3893 | 1.5988 | 1.8066 | 4.7631 | 5.0718 | 5.4743 |
| (0.125, 0.5, −0.25) | 1.3372 | 1.8798 | 2.3436 | 5.1985 | 5.5434 | 5.7711 |
| (0.375, 0.333, 0) | 1.3987 | 1.7311 | 1.8175 | 4.7639 | 5.0581 | 5.4826 |
| (0.375, −0.417, −0.375) | 1.3269 | 1.6432 | 1.8708 | 4.7691 | 5.1144 | 5.4559 |
| (0.312, −0.417, 0.125) | 1.3962 | 1.7388 | 1.9516 | 4.7705 | 5.1950 | 5.6068 |
| (0.375, 0.167, 0) | 1.4445 | 1.7051 | 1.8432 | 4.7717 | 5.0968 | 5.5021 |
| (0.375, 0, 0) | 1.4246 | 1.7020 | 1.8369 | 4.7718 | 5.1530 | 5.4997 |
| (0.5, 0.167, 0.25) | 1.3923 | 1.5057 | 1.8416 | 4.7726 | 5.0267 | 5.4037 |
| (0.375, −0.333, −0.375) | 1.3245 | 1.6383 | 1.8741 | 4.7734 | 5.1238 | 5.4506 |
| (0.375, 0.167, 0.5) | 1.4372 | 1.7100 | 1.8184 | 4.7767 | 5.1077 | 5.5646 |
| (0.125, −0.333, 0.5) | 1.3273 | 1.9311 | 2.3304 | 5.2226 | 5.4751 | 5.7874 |
| (0.125, −0.333, −0.25) | 1.3815 | 1.9117 | 2.3229 | 5.1988 | 5.4772 | 5.7548 |
| (0.375, −0.25, −0.375) | 1.3363 | 1.6441 | 1.8679 | 4.7856 | 5.1247 | 5.4503 |
| (0.375, 0, 0.5) | 1.4077 | 1.6779 | 1.8312 | 4.7881 | 5.1178 | 5.5443 |
| (0.438, 0.083, −0.25) | 1.3978 | 1.5966 | 1.8116 | 4.7893 | 5.0286 | 5.4854 |
| (0.438, −0.333, −0.25) | 1.3268 | 1.4756 | 1.8520 | 4.7910 | 4.9699 | 5.4408 |
| (0.375, 0.5, −0.25) | 1.3414 | 1.6750 | 1.8405 | 4.7929 | 5.0475 | 5.4518 |
| (0.125, 0.5, 0.5) | 1.3422 | 1.9456 | 2.3142 | 5.2512 | 5.4490 | 5.8248 |
| (0.5, 0.167, 0) | 1.3759 | 1.5303 | 1.8246 | 4.8004 | 4.9391 | 5.5516 |
| (0.375, 0.167, −0.25) | 1.4282 | 1.7064 | 1.8244 | 4.8011 | 5.0690 | 5.5266 |
| (0.375, −0.167, −0.375) | 1.3573 | 1.6546 | 1.8564 | 4.8077 | 5.1126 | 5.4544 |
| (0.438, −0.25, −0.25) | 1.3455 | 1.4916 | 1.8514 | 4.8105 | 4.9766 | 5.4367 |
| (0.25, −0.167, 0.25) | 1.4692 | 1.7170 | 2.0898 | 4.8110 | 5.3791 | 5.6640 |
| (0.375, −0.417, −0.25) | 1.3214 | 1.6538 | 1.8562 | 4.8140 | 5.0353 | 5.4576 |
| (0.25, 0, 0.25) | 1.4716 | 1.7040 | 2.0271 | 4.8175 | 5.3723 | 5.6683 |
| (0.375, −0.333, −0.125) | 1.3010 | 1.6763 | 1.8397 | 4.8210 | 5.0188 | 5.4982 |
| (0.438, −0.333, −0.125) | 1.3204 | 1.5141 | 1.8301 | 4.8247 | 4.9048 | 5.4859 |
| (0.375, −0.25, −0.125) | 1.3254 | 1.6783 | 1.8419 | 4.8268 | 5.0432 | 5.5021 |
| (0.125, 0.333, 0) | 1.5063 | 1.6538 | 2.2801 | 5.1309 | 5.5120 | 5.7889 |
| (0.25, 0, 0) | 1.4862 | 1.7377 | 2.0213 | 4.8290 | 5.3949 | 5.5635 |
| (0.375, −0.333, −0.25) | 1.3215 | 1.6466 | 1.8631 | 4.8299 | 5.0380 | 5.4591 |
| (0.438, −0.167, −0.25) | 1.3637 | 1.5191 | 1.8431 | 4.8304 | 4.9830 | 5.4327 |
| (0.125, 0.333, −0.25) | 1.3323 | 1.7869 | 2.2757 | 5.1624 | 5.5800 | 5.7943 |
| (0.375, −0.167, −0.125) | 1.3591 | 1.6844 | 1.8408 | 4.8324 | 5.0693 | 5.4918 |
| (0.125, −0.167, 0.25) | 1.3878 | 1.7386 | 2.2734 | 5.0659 | 5.5848 | 5.7465 |
| (0.375, −0.083, −0.125) | 1.3948 | 1.6882 | 1.8405 | 4.8360 | 5.0831 | 5.4892 |
| (0.125, −0.167, 0.5) | 1.3390 | 1.8329 | 2.2702 | 5.1823 | 5.4796 | 5.8123 |
| (0.312, −0.417, −0.375) | 1.3668 | 1.7849 | 1.9324 | 4.8387 | 5.2388 | 5.4693 |
| (0, 0.167, −0.25) | 1.3483 | 1.7171 | 2.2668 | 5.2286 | 5.7480 | 5.8448 |
| (0.5, 0, 0) | 1.4071 | 1.5218 | 1.8299 | 4.8422 | 4.9334 | 5.5260 |
| (0.312, −0.333, −0.375) | 1.3726 | 1.7802 | 1.9401 | 4.8426 | 5.2478 | 5.4574 |
| (0.438, −0.083, −0.25) | 1.3824 | 1.5470 | 1.8314 | 4.8427 | 4.9878 | 5.4365 |
| (0.438, −0.25, −0.125) | 1.3289 | 1.5221 | 1.8363 | 4.8441 | 4.9149 | 5.4933 |

BoltzTraP2 returned 2.4777 eV for the valence band's top and 4.6297 eV for the conduction band's bottom. Their difference is a gap of 2.152 eV, against 2.219 eV in the run that relaxed the cell, which had rVV10 and other settings. A semilocal gap is too narrow, and a hybrid functional widens it by mixing in exact exchange. In separate runs in our DFT code, the dielectric-dependent hybrid of r²SCAN made this state's gap 1.251 eV wider than r²SCAN did, so for transport the two sides were moved that much further apart. That matters only for carriers that heat excites across it, and leaves the masses as they are.

A series can swing between its points, so 40 further k-points beside the edges were calculated and kept out of the fit:

| k | V1 calculated | V1 fitted | C1 calculated | C1 fitted |
| --- | --- | --- | --- | --- |
| (0.004, 0.322, −0.011) | 2.3932 | 2.3932 | 5.2319 | 5.2319 |
| (−0.02, 0.325, 0.028) | 2.3998 | 2.3996 | 5.2286 | 5.2276 |
| (−0.012, 0.365, −0.071) | 2.4376 | 2.4378 | 5.2545 | 5.2542 |
| (−0.051, 0.392, 0.057) | 2.4387 | 2.4386 | 5.2445 | 5.2440 |
| (0.004, 0.322, −0.261) | 2.3970 | 2.3968 | 5.2955 | 5.2953 |
| (−0.02, 0.325, −0.222) | 2.4118 | 2.4121 | 5.2756 | 5.2758 |
| (−0.012, 0.365, −0.321) | 2.4182 | 2.4180 | 5.3295 | 5.3300 |
| (−0.051, 0.392, −0.193) | 2.4444 | 2.4444 | 5.2714 | 5.2714 |
| (0.004, 0.488, −0.011) | 2.4773 | 2.4773 | 5.2759 | 5.2759 |
| (−0.02, 0.491, 0.028) | 2.4749 | 2.4749 | 5.2746 | 5.2747 |
| (−0.012, −0.468, −0.071) | 2.4687 | 2.4687 | 5.2768 | 5.2769 |
| (−0.051, −0.441, 0.057) | 2.4431 | 2.4428 | 5.2605 | 5.2597 |
| (0.004, 0.488, 0.239) | 2.4483 | 2.4482 | 5.3160 | 5.3161 |
| (−0.02, 0.491, 0.278) | 2.4380 | 2.4380 | 5.3276 | 5.3273 |
| (−0.012, −0.468, 0.179) | 2.4607 | 2.4607 | 5.3004 | 5.3002 |
| (−0.051, −0.441, 0.307) | 2.4099 | 2.4094 | 5.3221 | 5.3200 |
| (0.004, 0.488, 0.489) | 2.4090 | 2.4091 | 5.3816 | 5.3817 |
| (−0.02, 0.491, −0.472) | 2.4088 | 2.4090 | 5.3794 | 5.3792 |
| (−0.012, −0.468, 0.429) | 2.4123 | 2.4124 | 5.3746 | 5.3736 |
| (−0.051, −0.441, −0.443) | 2.3781 | 2.3790 | 5.3606 | 5.3569 |
| (0.379, −0.345, 0.239) | 1.8203 | 1.8194 | 4.6619 | 4.6619 |
| (0.355, −0.342, 0.278) | 1.8568 | 1.8599 | 4.6829 | 4.6829 |
| (0.363, −0.302, 0.179) | 1.8232 | 1.8252 | 4.6783 | 4.6787 |
| (0.324, −0.274, 0.307) | 1.9252 | 1.9257 | 4.7163 | 4.7156 |
| (0.379, −0.178, 0.239) | 1.8152 | 1.8143 | 4.6685 | 4.6685 |
| (0.355, −0.175, 0.278) | 1.8483 | 1.8501 | 4.6847 | 4.6847 |
| (0.363, −0.135, 0.179) | 1.8243 | 1.8272 | 4.6922 | 4.6925 |
| (0.324, −0.108, 0.307) | 1.9107 | 1.9100 | 4.7287 | 4.7288 |
| (−0.496, 0.322, 0.489) | 1.8494 | 1.8495 | 4.6704 | 4.6701 |
| (0.48, 0.325, −0.472) | 1.8412 | 1.8402 | 4.6688 | 4.6683 |
| (0.488, 0.365, 0.429) | 1.8547 | 1.8537 | 4.6846 | 4.6829 |
| (0.449, 0.392, −0.443) | 1.8414 | 1.8383 | 4.6849 | 4.6842 |
| (−0.496, 0.322, −0.261) | 1.8084 | 1.8086 | 4.6452 | 4.6453 |
| (0.48, 0.325, −0.222) | 1.7997 | 1.7990 | 4.6680 | 4.6676 |
| (0.488, 0.365, −0.321) | 1.8218 | 1.8219 | 4.6529 | 4.6529 |
| (0.449, 0.392, −0.193) | 1.7967 | 1.7936 | 4.7074 | 4.7072 |
| (−0.496, 0.488, 0.489) | 1.8578 | 1.8578 | 4.6716 | 4.6715 |
| (0.48, 0.491, −0.472) | 1.8569 | 1.8563 | 4.6743 | 4.6740 |
| (0.488, −0.468, 0.429) | 1.8532 | 1.8533 | 4.6656 | 4.6653 |
| (0.449, −0.441, −0.443) | 1.8602 | 1.8587 | 4.6907 | 4.6901 |

Over all the bands, weighted by how near each level is to its edge, the root mean square miss is 0.4 meV. The series overshoots the calculated edges by 3 meV at most.

### Valleys and band edges

A valley is a minimum of a band's distance from the gap. Minima with a barrier of under 15 meV between them count as one valley, which is placed at a point of symmetry if it holds one, and its depth is that of its lowest point. These lie within 0.3 eV of their edge. Copies are those that symmetry makes, less any that are joined in that way, and more copies or bands hold more carriers at the same energy.

| Carriers | k | Depth (eV) | Copies | Bands |
| --- | --- | --- | --- | --- |
| holes | (0, 0.5, 0) | 0.000 | 1 | 1 |
| electrons | (0.452, −0.312, 0.306) | 0.000 | 2 | 1 |
| electrons | (0.452, −0.312, −0.111) | 0.268 | 2 | 1 |

The highest valence band is 0.69 eV wide among the calculated points, and the lowest conduction band 0.75 eV.

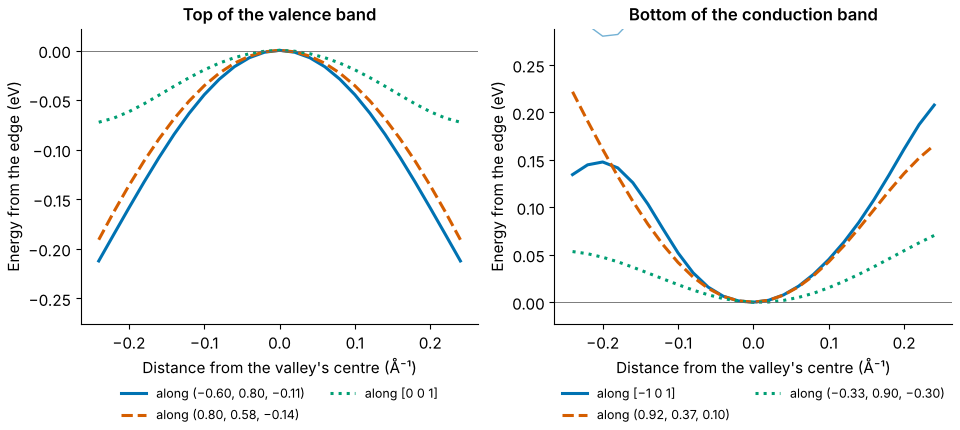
The interpolated bands of Sn4B6Pb5O18 (S98) near each edge, in r²SCAN, along the three principal axes of that side's conductivity. Thick lines are the band at the edge, and thin ones any of the next three that come into view. The two panels have their own scales.

The band at the holes' edge, in eV from that edge, through k = (0, 0.5, 0):

| Distance (Å⁻¹) | Along (−0.60, 0.80, −0.11) | Along (0.80, 0.58, −0.14) | Along [0 0 1] |
| --- | --- | --- | --- |
| −0.24 | −0.2122 | −0.1908 | −0.0723 |
| −0.22 | −0.1854 | −0.1627 | −0.0681 |
| −0.20 | −0.1588 | −0.1362 | −0.0617 |
| −0.18 | −0.1328 | −0.1116 | −0.0538 |
| −0.16 | −0.1079 | −0.0891 | −0.0450 |
| −0.14 | −0.0845 | −0.0688 | −0.0360 |
| −0.12 | −0.0633 | −0.0509 | −0.0274 |
| −0.10 | −0.0446 | −0.0355 | −0.0195 |
| −0.08 | −0.0289 | −0.0228 | −0.0127 |
| −0.06 | −0.0163 | −0.0128 | −0.0072 |
| −0.04 | −0.0072 | −0.0056 | −0.0032 |
| −0.02 | −0.0017 | −0.0013 | −0.0007 |
| 0.00 | 0.0002 | 0.0002 | 0.0002 |
| 0.02 | −0.0017 | −0.0013 | −0.0007 |
| 0.04 | −0.0072 | −0.0056 | −0.0032 |
| 0.06 | −0.0163 | −0.0128 | −0.0072 |
| 0.08 | −0.0289 | −0.0228 | −0.0127 |
| 0.10 | −0.0446 | −0.0355 | −0.0195 |
| 0.12 | −0.0633 | −0.0509 | −0.0274 |
| 0.14 | −0.0845 | −0.0688 | −0.0360 |
| 0.16 | −0.1079 | −0.0891 | −0.0450 |
| 0.18 | −0.1328 | −0.1116 | −0.0538 |
| 0.20 | −0.1588 | −0.1362 | −0.0617 |
| 0.22 | −0.1854 | −0.1627 | −0.0681 |
| 0.24 | −0.2122 | −0.1908 | −0.0723 |

Its rise is its mean move away from the gap at ±0.04 Å⁻¹, and a parabola has m/mₑ = 3.81 eV Å² × k² over that rise. These masses are the fitted series' at this one point, and the next section's average over all the warm carriers.

| Along | Rise (meV) | Mass (mₑ) |
| --- | --- | --- |
| (−0.60, 0.80, −0.11) | 7.40 | 0.82 |
| (0.80, 0.58, −0.14) | 5.80 | 1.1 |
| [0 0 1] | 3.40 | 1.8 |

The band at the electrons' edge, in eV from that edge, through k = (0.452, −0.312, 0.306):

| Distance (Å⁻¹) | Along [−1 0 1] | Along (0.92, 0.37, 0.10) | Along (−0.33, 0.90, −0.30) |
| --- | --- | --- | --- |
| −0.24 | 0.1345 | 0.2218 | 0.0534 |
| −0.22 | 0.1448 | 0.1909 | 0.0511 |
| −0.20 | 0.1478 | 0.1611 | 0.0474 |
| −0.18 | 0.1416 | 0.1328 | 0.0426 |
| −0.16 | 0.1260 | 0.1064 | 0.0369 |
| −0.14 | 0.1034 | 0.0822 | 0.0308 |
| −0.12 | 0.0773 | 0.0606 | 0.0246 |
| −0.10 | 0.0520 | 0.0419 | 0.0185 |
| −0.08 | 0.0310 | 0.0265 | 0.0128 |
| −0.06 | 0.0159 | 0.0146 | 0.0078 |
| −0.04 | 0.0063 | 0.0062 | 0.0038 |
| −0.02 | 0.0014 | 0.0014 | 0.0012 |
| 0.00 | 0.0000 | 0.0000 | 0.0000 |
| 0.02 | 0.0020 | 0.0020 | 0.0002 |
| 0.04 | 0.0077 | 0.0075 | 0.0019 |
| 0.06 | 0.0169 | 0.0163 | 0.0051 |
| 0.08 | 0.0295 | 0.0281 | 0.0095 |
| 0.10 | 0.0450 | 0.0426 | 0.0153 |
| 0.12 | 0.0632 | 0.0594 | 0.0220 |
| 0.14 | 0.0842 | 0.0779 | 0.0294 |
| 0.16 | 0.1080 | 0.0975 | 0.0374 |
| 0.18 | 0.1341 | 0.1172 | 0.0458 |
| 0.20 | 0.1614 | 0.1357 | 0.0543 |
| 0.22 | 0.1873 | 0.1520 | 0.0626 |
| 0.24 | 0.2078 | 0.1656 | 0.0704 |

Its rises and masses are found in the same way.

| Along | Rise (meV) | Mass (mₑ) |
| --- | --- | --- |
| [−1 0 1] | 7.00 | 0.87 |
| (0.92, 0.37, 0.10) | 6.85 | 0.89 |
| (−0.33, 0.90, −0.30) | 2.85 | 2.1 |

### Effective masses

The mass that counts for conduction averages over every valley and band that the carriers occupy. With one time τ between collisions, σ = ne²τ/m, so the calculated σ/τ and n give the tensor 1/m without any knowledge of τ.

For holes at 300 K, BoltzTraP2 returned these densities and conductivities, with σ/τ in 10¹⁶ S/(m s):

| Fermi level into the band (eV) | Holes per cm³ | xx | xy | xz | yy | yz | zz |
| --- | --- | --- | --- | --- | --- | --- | --- |
| −0.210 | 1.09×10¹⁶ | 0.0289 | −0.0033 | −0.0003 | 0.0303 | −0.0034 | 0.0106 |
| −0.190 | 2.37×10¹⁶ | 0.0626 | −0.0072 | −0.0006 | 0.0657 | −0.0073 | 0.0229 |
| −0.170 | 5.14×10¹⁶ | 0.1356 | −0.0155 | −0.0014 | 0.1424 | −0.0158 | 0.0497 |
| −0.150 | 1.11×10¹⁷ | 0.2938 | −0.0337 | −0.0029 | 0.3086 | −0.0341 | 0.1076 |
| −0.130 | 2.41×10¹⁷ | 0.6362 | −0.0729 | −0.0063 | 0.6681 | −0.0738 | 0.2329 |
| −0.110 | 5.22×10¹⁷ | 1.3754 | −0.1576 | −0.0137 | 1.4442 | −0.1595 | 0.5031 |
| −0.090 | 1.12×10¹⁸ | 2.9650 | −0.3398 | −0.0296 | 3.1122 | −0.3432 | 1.0822 |
| −0.070 | 2.41×10¹⁸ | 6.3518 | −0.7276 | −0.0634 | 6.6628 | −0.7323 | 2.3080 |
| −0.050 | 5.10×10¹⁸ | 13.4345 | −1.5380 | −0.1342 | 14.0731 | −1.5357 | 4.8359 |
| −0.030 | 1.05×10¹⁹ | 27.7225 | −3.1693 | −0.2773 | 28.9611 | −3.1147 | 9.7900 |
| −0.010 | 2.09×10¹⁹ | 54.7969 | −6.2471 | −0.5485 | 56.9542 | −5.9554 | 18.6514 |
| +0.010 | 3.88×10¹⁹ | 101.5700 | −11.5203 | −1.0123 | 104.6620 | −10.4109 | 32.3847 |
| +0.030 | 6.69×10¹⁹ | 173.8660 | −19.5486 | −1.7050 | 176.8390 | −16.2461 | 49.9305 |

Between those rows, the 1.0×10¹⁷ holes per cm³ of a net doping of 10¹⁷ have this σ/τ, in the same unit:

```
    0.2637    -0.0302    -0.0026
   -0.0302     0.2770    -0.0306
   -0.0026    -0.0306     0.0966
```

Dividing by ne²/mₑ = 0.2818, also in that unit, gives 1/m in 1/mₑ:

```
    0.936    -0.107    -0.009
   -0.107     0.983    -0.109
   -0.009    -0.109     0.343
```

Its principal masses are 0.93 along (−0.59, 0.80, −0.11), 1.2 along (0.80, 0.58, −0.14) and 3.1 along [0 0 1]. The conductivity mass of grains side by side is their harmonic mean, 1.33 mₑ. The Fermi level lies 0.153 eV from the edge, inside the gap, where one parabolic band of free electrons would hold 6.80×10¹⁶ per cm³. The density-of-states mass is therefore (1.00×10¹⁷/6.80×10¹⁶)^(2/3) = 1.29 mₑ.

With four different tenths of the k-points left out of the fit, though never the two at the edges, the conductivity mass is 1.326, 1.329, 1.327 and 1.326. Its largest change, 0.0023 mₑ, is taken as the error from the sampling.

For electrons at 300 K, BoltzTraP2 returned these densities and conductivities, with σ/τ in 10¹⁶ S/(m s):

| Fermi level into the band (eV) | Electrons per cm³ | xx | xy | xz | yy | yz | zz |
| --- | --- | --- | --- | --- | --- | --- | --- |
| −0.230 | 1.06×10¹⁶ | 0.0245 | 0.0053 | −0.0028 | 0.0114 | 0.0063 | 0.0290 |
| −0.210 | 2.29×10¹⁶ | 0.0531 | 0.0115 | −0.0060 | 0.0247 | 0.0136 | 0.0628 |
| −0.190 | 4.97×10¹⁶ | 0.1151 | 0.0250 | −0.0130 | 0.0535 | 0.0295 | 0.1360 |
| −0.170 | 1.08×10¹⁷ | 0.2494 | 0.0542 | −0.0282 | 0.1159 | 0.0639 | 0.2947 |
| −0.150 | 2.34×10¹⁷ | 0.5402 | 0.1174 | −0.0610 | 0.2511 | 0.1384 | 0.6385 |
| −0.130 | 5.06×10¹⁷ | 1.1696 | 0.2542 | −0.1322 | 0.5434 | 0.2997 | 1.3821 |
| −0.110 | 1.09×10¹⁸ | 2.5282 | 0.5492 | −0.2862 | 1.1741 | 0.6479 | 2.9876 |
| −0.090 | 2.36×10¹⁸ | 5.4481 | 1.1822 | −0.6188 | 2.5269 | 1.3967 | 6.4369 |
| −0.070 | 5.05×10¹⁸ | 11.6624 | 2.5254 | −1.3338 | 5.3948 | 2.9920 | 13.7744 |
| −0.050 | 1.07×10¹⁹ | 24.6281 | 5.3089 | −2.8571 | 11.3291 | 6.3274 | 29.0662 |
| −0.030 | 2.22×10¹⁹ | 50.6597 | 10.8192 | −6.0434 | 23.0419 | 13.0466 | 59.6931 |
| −0.010 | 4.41×10¹⁹ | 99.5379 | 20.8708 | −12.4790 | 44.3033 | 25.7066 | 116.8970 |
| +0.010 | 8.25×10¹⁹ | 182.6240 | 37.0055 | −24.7218 | 78.2358 | 47.1553 | 213.0690 |

Between those rows, the 1.0×10¹⁷ electrons per cm³ of a net doping of 10¹⁷ have this σ/τ, in the same unit:

```
    0.2314     0.0503    -0.0261
    0.0503     0.1076     0.0593
   -0.0261     0.0593     0.2735
```

Dividing by ne²/mₑ = 0.2818, also in that unit, gives 1/m in 1/mₑ:

```
    0.821     0.178    -0.093
    0.178     0.382     0.210
   -0.093     0.210     0.970
```

Its principal masses are 0.96 along [−1 0 1], 1.1 along (0.92, 0.37, 0.09) and 4.1 along (−0.33, 0.90, −0.30). The conductivity mass of grains side by side is their harmonic mean, 1.38 mₑ. The Fermi level lies 0.172 eV from the edge, inside the gap, where one parabolic band of free electrons would hold 3.24×10¹⁶ per cm³. The density-of-states mass is therefore (1.00×10¹⁷/3.24×10¹⁶)^(2/3) = 2.12 mₑ.

With four different tenths of the k-points left out of the fit, though never the two at the edges, the conductivity mass is 1.390, 1.372, 1.386 and 1.380. Its largest change, 0.0091 mₑ, is taken as the error from the sampling. BoltzTraP2's four fits and sums, for both carriers, took 15 s on 4 CPUs (AMD EPYC).

Hotter carriers reach further from the edge, where a band is no longer a parabola and other valleys begin:

| Carriers | T (K) | Lightest | Middle | Heaviest | Conductivity mass | Density-of-states mass |
| --- | --- | --- | --- | --- | --- | --- |
| holes | 300 | 0.928 | 1.16 | 3.09 | 1.33 | 1.29 |
| holes | 600 | 1.05 | 1.31 | 5.55 | 1.59 | 1.34 |
| holes | 900 | 1.16 | 1.57 | 8.31 | 1.86 | 1.35 |
| electrons | 300 | 0.957 | 1.13 | 4.07 | 1.38 | 2.12 |
| electrons | 600 | 1.27 | 1.53 | 6.73 | 1.89 | 2.24 |
| electrons | 900 | 1.46 | 1.95 | 9.52 | 2.30 | 2.21 |

### The undoped crystal

A band holds carriers as N = 2(m kT/2πħ²)^(3/2) levels at its edge would, with m the density-of-states mass above. Heat then excites nᵢ = √(N_c N_v) exp(−E_g/2kT) of each kind. The gap is 2.152 + 1.251 = 3.403 eV, with the correction from the dielectric-dependent hybrid of r²SCAN, and is kept at its value for atoms at rest. Hybrids differ in how much exact exchange they mix in, and so in the gap. In the calculation of this polymorph's optics, HSE06 widens it by 2.710 − 2.120 = 0.590 eV. That would multiply nᵢ at 300 K by exp((1.251 − 0.590) eV/2kT), which is about 3.6×10⁵, and shows how uncertain nᵢ is.

| T (K) | N_c (per cm³) | N_v (per cm³) | E_g/2kT | nᵢ (per cm³) | Fermi level above the valence top (eV) |
| --- | --- | --- | --- | --- | --- |
| 300 | 7.74×10¹⁹ | 3.69×10¹⁹ | 65.82 | 1.39×10⁻⁹ | 1.692 |
| 600 | 2.38×10²⁰ | 1.10×10²⁰ | 32.91 | 8.27×10⁵ | 1.681 |
| 900 | 4.27×10²⁰ | 2.04×10²⁰ | 21.94 | 8.75×10¹⁰ | 1.673 |

### The Hall effect

With one kind of carrier alone, a Hall measurement gives n/r in place of the carriers' density n. With one time between collisions, the factor r is 1 for a single parabolic band, and departs from it where bands are warped or where light and heavy carriers conduct together. The sums were taken on a mesh of 105×63×45. For each carrier, S is the sum of v²(−∂f/∂E) along an axis, in 1/mₑ, and A is that of the slopes times the band's curvature in the plane of two axes, in 1/mₑ². For a field along axis 3, r₃ = A₁₂/(S₁S₂), and likewise for the others. None is given where the carriers would have to move along an axis with a mass over 3, since they would hop. A time that changes with energy would raise r. The fit and these sums took 4 s on 16 CPUs (AMD EPYC).

For holes, axes 1, 2 and 3 lie along (−0.59, 0.80, −0.11), (0.80, 0.58, −0.14) and [0 0 1].

| T (K) | Per cm³ | S₁ | S₂ | S₃ | A₂₃ | A₁₃ | A₁₂ | r₃ |
| --- | --- | --- | --- | --- | --- | --- | --- | --- |
| 300 | 10¹⁷ | 1.078 | 0.8602 | 0.3238 | 0.2884 | 0.3568 | 0.9298 | 1.00 |
| 300 | 10¹⁹ | 1.072 | 0.8561 | 0.3127 | 0.2778 | 0.3427 | 0.9198 | 1.00 |
| 300 | 10²⁰ | 1.017 | 0.8227 | 0.2251 | 0.1951 | 0.2324 | 0.8377 | 1.00 |
| 600 | 10¹⁷ | 0.9287 | 0.7798 | 0.1834 | 0.1547 | 0.1793 | 0.7345 | 1.02 |
| 600 | 10¹⁹ | 0.9242 | 0.7774 | 0.1792 | 0.1507 | 0.1740 | 0.7287 | 1.02 |
| 600 | 10²⁰ | 0.8840 | 0.7563 | 0.1462 | 0.1193 | 0.1323 | 0.6775 | 1.02 |
| 900 | 10¹⁷ | 0.7848 | 0.7068 | 0.1246 | 0.09699 | 0.1042 | 0.5760 | 1.06 |
| 900 | 10¹⁹ | 0.7811 | 0.7049 | 0.1227 | 0.09517 | 0.1018 | 0.5718 | 1.06 |
| 900 | 10²⁰ | 0.7479 | 0.6881 | 0.1076 | 0.08036 | 0.08245 | 0.5345 | 1.07 |

For electrons, axes 1, 2 and 3 lie along [−1 0 1], (0.92, 0.37, 0.09) and (−0.33, 0.90, −0.30).

| T (K) | Per cm³ | S₁ | S₂ | S₃ | A₂₃ | A₁₃ | A₁₂ | r₃ |
| --- | --- | --- | --- | --- | --- | --- | --- | --- |
| 300 | 10¹⁷ | 1.044 | 0.8828 | 0.2457 | 0.2401 | 0.2423 | 0.9642 | 1.05 |
| 300 | 10¹⁹ | 1.039 | 0.8761 | 0.2414 | 0.2343 | 0.2351 | 0.9521 | 1.05 |
| 300 | 10²⁰ | 0.9845 | 0.8191 | 0.2077 | 0.1890 | 0.1773 | 0.8464 | 1.05 |
| 600 | 10¹⁷ | 0.7492 | 0.6845 | 0.1560 | 0.1130 | 0.08440 | 0.5694 | 1.12 |
| 600 | 10¹⁹ | 0.7453 | 0.6818 | 0.1548 | 0.1113 | 0.08229 | 0.5641 | 1.12 |
| 600 | 10²⁰ | 0.7097 | 0.6590 | 0.1448 | 0.09713 | 0.06477 | 0.5183 | 1.12 |
| 900 | 10¹⁷ | 0.5725 | 0.6077 | 0.1232 | 0.06601 | 0.04045 | 0.3985 | 1.17 |
| 900 | 10¹⁹ | 0.5699 | 0.6064 | 0.1227 | 0.06525 | 0.03966 | 0.3958 | 1.17 |
| 900 | 10²⁰ | 0.5472 | 0.5956 | 0.1181 | 0.05872 | 0.03297 | 0.3725 | 1.17 |

### Limits

A mass's error bar is its largest change when a tenth of the k-points is left out of the fit. That covers the sampling alone, and not the functional or the model. Along [0 0 1] the holes' mass is over 3, so their motion that way would be by hopping, and band transport's values along it aren't to be believed. Along (−0.33, 0.90, −0.30) the electrons' mass is over 3, so their motion that way would be by hopping, and band transport's values along it aren't to be believed. Spin–orbit coupling is left out of S98, though heavy elements make up much of a band edge in the run that relaxed the cell, so that side's mass is uncertain. No Boltzmann mobility is given. It would need the static permittivity and the elastic constants of this cell from DFT. Whether the crystal can be doped is a question for its defects.

## Thermoelectric transport in Sn4B6Pb5O18 (S98)

The bands are VASP's, in r²SCAN, with a Hubbard U where the polymorph has one.

The values are those of state S98, which stands for the polymorph. The bands, and any rates of scattering, are those of the calculation of the carriers.

### From the bands alone

The Seebeck coefficient S is the mean entropy that a carrier takes with it, over its charge. It depends on how the time between collisions changes with energy, and not on its size, so with few carriers, all of one kind, the bands nearly settle it. Rigid bands are filled to each doping. Two simple models show how much it hangs on the scattering: one time for all carriers, and a rate in proportion to the density of states, as sound waves give. σ/τ is the conductivity for each second of that one time. A mean S is tr(σS)/tr σ, in which each direction counts by its conductivity, so off-diagonal terms can put it outside the three entries shown. The second model's rate can turn the sign of S, which is that model's doing and no prediction. Where heat excites about as many carriers as the doping gives, electrons and holes cancel in S, which then hangs on the gap and on the ratio of their times.

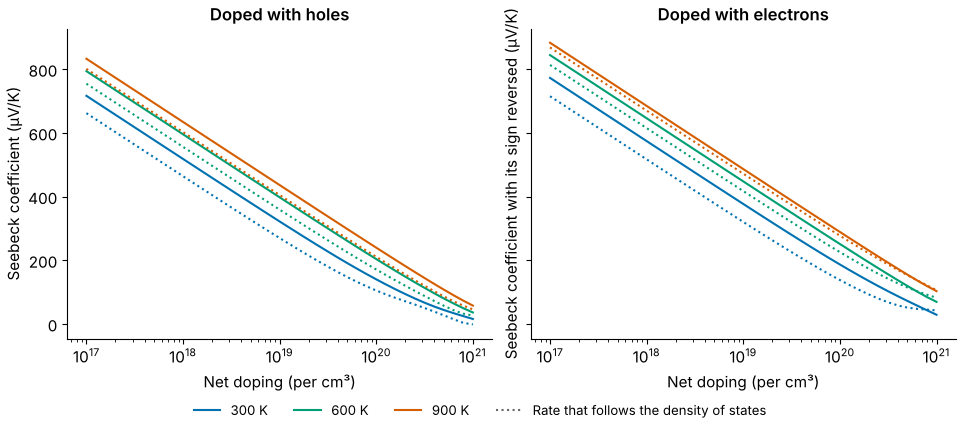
The Seebeck coefficient of Sn4B6Pb5O18 (S98) from its bands alone, for grains side by side. Solid lines give every carrier the same time between collisions, and dotted ones a rate of scattering in proportion to the density of states.

With holes, BoltzTraP2's sums give the following, with S in μV/K:

| T (K) | Net doping per cm³ | Fermi level into the band (eV) | S xx | S yy | S zz | Mean S | Mean S in the second model | σ/τ (S/(m s)) |
| --- | --- | --- | --- | --- | --- | --- | --- | --- |
| 300 | 10¹⁷ | −0.153 | +729 | +721 | +672 | +716 | +662 | 2.12×10¹⁵ |
| 300 | 3×10¹⁷ | −0.124 | +635 | +627 | +578 | +622 | +567 | 6.37×10¹⁵ |
| 300 | 10¹⁸ | −0.093 | +531 | +523 | +474 | +518 | +464 | 2.12×10¹⁶ |
| 300 | 3×10¹⁸ | −0.064 | +437 | +429 | +380 | +424 | +370 | 6.36×10¹⁶ |
| 300 | 10¹⁹ | −0.031 | +335 | +326 | +276 | +322 | +270 | 2.10×10¹⁷ |
| 300 | 3×10¹⁹ | +0.001 | +244 | +236 | +183 | +231 | +184 | 6.19×10¹⁷ |
| 300 | 10²⁰ | +0.047 | +153 | +143 | +82 | +140 | +105 | 1.94×10¹⁸ |
| 300 | 3×10²⁰ | +0.114 | +81 | +67 | +12 | +70 | +53 | 5.05×10¹⁸ |
| 300 | 10²¹ | +0.268 | +35 | −25 | +28 | +16 | −2 | 1.13×10¹⁹ |
| 600 | 10¹⁷ | −0.362 | +813 | +788 | +736 | +794 | +755 | 1.78×10¹⁵ |
| 600 | 3×10¹⁷ | −0.305 | +718 | +693 | +641 | +699 | +660 | 5.33×10¹⁵ |
| 600 | 10¹⁸ | −0.243 | +615 | +590 | +537 | +596 | +556 | 1.78×10¹⁶ |
| 600 | 3×10¹⁸ | −0.186 | +520 | +495 | +443 | +501 | +462 | 5.32×10¹⁶ |
| 600 | 10¹⁹ | −0.122 | +417 | +391 | +339 | +398 | +359 | 1.77×10¹⁷ |
| 600 | 3×10¹⁹ | −0.062 | +323 | +297 | +245 | +304 | +267 | 5.24×10¹⁷ |
| 600 | 10²⁰ | +0.011 | +223 | +194 | +144 | +204 | +171 | 1.68×10¹⁸ |
| 600 | 3×10²⁰ | +0.098 | +138 | +100 | +65 | +117 | +91 | 4.53×10¹⁸ |
| 600 | 10²¹ | +0.262 | +63 | −27 | +40 | +36 | +27 | 1.05×10¹⁹ |
| 900 | 10¹⁷ | −0.591 | +856 | +813 | +788 | +833 | +801 | 1.52×10¹⁵ |
| 900 | 3×10¹⁷ | −0.506 | +762 | +718 | +693 | +738 | +706 | 4.55×10¹⁵ |
| 900 | 10¹⁸ | −0.412 | +658 | +614 | +589 | +634 | +603 | 1.52×10¹⁶ |
| 900 | 3×10¹⁸ | −0.327 | +563 | +520 | +495 | +540 | +508 | 4.55×10¹⁶ |
| 900 | 10¹⁹ | −0.232 | +460 | +416 | +391 | +436 | +405 | 1.51×10¹⁷ |
| 900 | 3×10¹⁹ | −0.145 | +365 | +321 | +298 | +342 | +311 | 4.49×10¹⁷ |
| 900 | 10²⁰ | −0.042 | +263 | +216 | +199 | +239 | +211 | 1.45×10¹⁸ |
| 900 | 3×10²⁰ | +0.069 | +173 | +116 | +123 | +148 | +124 | 3.97×10¹⁸ |
| 900 | 10²¹ | +0.252 | +80 | −11 | +116 | +58 | +46 | 9.66×10¹⁸ |

With four different tenths of the k-points left out of the fit, the mean S at 300 K and 10¹⁹ holes per cm³ is +321.9, +321.7, +321.9 and +321.7.

With electrons, BoltzTraP2's sums give the following, with S in μV/K:

| T (K) | Net doping per cm³ | Fermi level into the band (eV) | S xx | S yy | S zz | Mean S | Mean S in the second model | σ/τ (S/(m s)) |
| --- | --- | --- | --- | --- | --- | --- | --- | --- |
| 300 | 10¹⁷ | −0.172 | −787 | −743 | −771 | −773 | −715 | 2.04×10¹⁵ |
| 300 | 3×10¹⁷ | −0.144 | −692 | −648 | −677 | −678 | −620 | 6.12×10¹⁵ |
| 300 | 10¹⁸ | −0.112 | −588 | −544 | −573 | −574 | −517 | 2.04×10¹⁶ |
| 300 | 3×10¹⁸ | −0.084 | −494 | −450 | −478 | −480 | −423 | 6.11×10¹⁶ |
| 300 | 10¹⁹ | −0.052 | −391 | −346 | −375 | −377 | −320 | 2.03×10¹⁷ |
| 300 | 3×10¹⁹ | −0.021 | −299 | −253 | −283 | −284 | −230 | 5.98×10¹⁷ |
| 300 | 10²⁰ | +0.017 | −204 | −154 | −185 | −187 | −138 | 1.89×10¹⁸ |
| 300 | 3×10²⁰ | +0.063 | −130 | −68 | −104 | −106 | −70 | 4.91×10¹⁸ |
| 300 | 10²¹ | +0.149 | −61 | +14 | −3 | −29 | −42 | 1.07×10¹⁹ |
| 600 | 10¹⁷ | −0.402 | −877 | −803 | −832 | −844 | −813 | 1.49×10¹⁵ |
| 600 | 3×10¹⁷ | −0.345 | −782 | −708 | −737 | −750 | −719 | 4.48×10¹⁵ |
| 600 | 10¹⁸ | −0.283 | −678 | −604 | −633 | −646 | −615 | 1.49×10¹⁶ |
| 600 | 3×10¹⁸ | −0.226 | −584 | −510 | −539 | −551 | −521 | 4.47×10¹⁶ |
| 600 | 10¹⁹ | −0.163 | −480 | −406 | −435 | −448 | −417 | 1.49×10¹⁷ |
| 600 | 3×10¹⁹ | −0.105 | −386 | −311 | −340 | −353 | −324 | 4.41×10¹⁷ |
| 600 | 10²⁰ | −0.038 | −285 | −207 | −237 | −251 | −226 | 1.42×10¹⁸ |
| 600 | 3×10²⁰ | +0.033 | −196 | −112 | −141 | −160 | −145 | 3.88×10¹⁸ |
| 600 | 10²¹ | +0.147 | −105 | −11 | −31 | −69 | −82 | 9.69×10¹⁸ |
| 900 | 10¹⁷ | −0.648 | −918 | −836 | −861 | −883 | −868 | 1.22×10¹⁵ |
| 900 | 3×10¹⁷ | −0.563 | −824 | −741 | −766 | −788 | −774 | 3.67×10¹⁵ |
| 900 | 10¹⁸ | −0.470 | −720 | −637 | −662 | −685 | −670 | 1.22×10¹⁶ |
| 900 | 3×10¹⁸ | −0.384 | −625 | −543 | −568 | −590 | −575 | 3.67×10¹⁶ |
| 900 | 10¹⁹ | −0.291 | −522 | −439 | −464 | −486 | −472 | 1.22×10¹⁷ |
| 900 | 3×10¹⁹ | −0.204 | −427 | −344 | −369 | −392 | −378 | 3.64×10¹⁷ |
| 900 | 10²⁰ | −0.106 | −324 | −240 | −265 | −289 | −277 | 1.18×10¹⁸ |
| 900 | 3×10²⁰ | −0.008 | −231 | −145 | −169 | −196 | −190 | 3.34×10¹⁸ |
| 900 | 10²¹ | +0.137 | −131 | −48 | −67 | −103 | −106 | 9.20×10¹⁸ |

With four different tenths of the k-points left out of the fit, the mean S at 300 K and 10¹⁹ electrons per cm³ is −378.3, −376.3, −377.1 and −376.6.

### Limits

The error bar on a Seebeck coefficient from the bands alone is its largest change when a tenth of the k-points is left out of the fit. That covers the sampling alone, and not the functional or the model. Along [0 0 1] the holes' mass is over 3, so their motion that way would be by hopping, and band transport's values along it aren't to be believed. Along (−0.33, 0.90, −0.30) the electrons' mass is over 3, so their motion that way would be by hopping, and band transport's values along it aren't to be believed. Spin–orbit coupling is left out of S98, though heavy elements make up much of a band edge in the run that relaxed the cell, so that side's mass is uncertain. No power factor is given. It would need the static permittivity and the elastic constants of this cell from DFT. The bands are taken as rigid, and as they are at 0 K. Whether the crystal can be doped so far, or survives these temperatures, isn't decided here.
